# Simulated properties of K4TlSb6AuO18, polymorph F1 (part 1 of 6)

The nominal charges in K4TlSb6AuO18 are K +1, Tl +1, Sb +5, Au +1 and O -2. A structure search gave the polymorphs and their orderings their names. “The learned potential” is the interatomic potential of that search. PET-MAD and PET-OMat are open learned potentials, and are named wherever they're used. These logs supplement a report on the compound, whose other calculations supply the inputs that aren't derived here.

F1-14, an ordering of polymorph F1, as relaxed in r²SCAN+rVV10 with no U, in fractional coordinates:
P1; a 9.286, b 9.311, c 12.729, α 84.0, β 77.0, γ 60.2
K 0.038 0.319 0.462
K 0.674 0.331 0.536
K 0.007 0.660 0.539
K 0.181 0.311 0.029
K 0.361 0.665 0.461
K 0.347 0.993 0.536
K 0.664 0.110 0.005
K 0.702 0.995 0.462
Tl 0.566 0.522 0.018
Tl 0.871 0.677 0.960
Sb 0.430 0.326 0.264
Sb 0.945 0.001 0.739
Sb 0.767 0.327 0.254
Sb 0.608 0.002 0.745
Sb 0.765 0.659 0.258
Sb 0.278 0.329 0.742
Sb 0.100 0.654 0.252
Sb 0.947 0.328 0.747
Sb 0.096 0.997 0.253
Sb 0.615 0.658 0.736
Sb 0.440 0.991 0.253
Sb 0.281 0.658 0.746
Au 0.090 0.868 0.997
Au 0.413 0.890 0.995
O 0.124 0.870 0.834
O 0.838 0.202 0.832
O 0.791 0.920 0.830
O 0.870 0.127 0.347
O 0.806 0.458 0.349
O 0.539 0.394 0.353
O 0.047 0.128 0.651
O 0.108 0.794 0.655
O 0.773 0.063 0.649
O 0.716 0.531 0.167
O 0.000 0.197 0.165
O 0.660 0.252 0.170
O 0.454 0.203 0.836
O 0.174 0.535 0.834
O 0.121 0.259 0.836
O 0.199 0.464 0.352
O 0.137 0.794 0.339
O 0.871 0.731 0.347
O 0.374 0.462 0.651
O 0.441 0.127 0.651
O 0.107 0.395 0.651
O 0.051 0.863 0.159
O 0.333 0.524 0.169
O 0.999 0.575 0.167
O 0.790 0.542 0.828
O 0.505 0.868 0.834
O 0.461 0.584 0.829
O 0.534 0.794 0.347
O 0.468 0.125 0.353
O 0.210 0.054 0.341
O 0.702 0.801 0.653
O 0.780 0.457 0.648
O 0.439 0.729 0.648
O 0.387 0.197 0.168
O 0.670 0.863 0.166
O 0.334 0.916 0.158
K has 6 O at 2.56–3.06 Å; Tl has 5 O at 2.54–3.00 Å; Sb has 6 O at 1.97–2.08 Å; Au has 2 O at 2.02–2.04 Å.
By those neighbours, the K polyhedra share edges with one another and form isolated groups and sheets; the Tl polyhedra share corners with one another and form isolated groups; the Sb polyhedra share edges with one another and form sheets; no two Au share an anion. All the bonds between cations and anions together form a three-dimensional network.

A calculation below may use another cell or other axes, or relax the structure again.

## Charges and bonding of K4TlSb6AuO18 in polymorph F1

Values are weighted means over 2 orderings of this polymorph, ordering F1-14 (P1) (64%) and ordering F1-3 (P1) (26%), which together stand for 90% of its weight at 300 K. Each one's share includes the orderings that it stands for, which have no DFT of their own.

Bader's analysis divides space at the surfaces across which the electron density has no gradient, so that each nucleus has a basin. The basins were found in the density of all electrons, rebuilt from the projector-augmented waves, with the weights of Yu and Trinkle in critic2. The smooth valence density was then added up in them, since a grid can't resolve the cusps at the nuclei.

### Ordering F1-14 (P1)

The cell has 60 atoms, and these vectors in Å, which fix the axes x, y and z and all fractional coordinates: a₁ = (9.2862, 0.0012, 0.0006); a₂ = (4.6280, 8.0792, 0.0045); a₃ = (2.8577, -0.1095, 12.4032). The density is that of r²SCAN+rVV10 in VASP at 600 eV, on a 2×2×2 mesh of k-points, and is tabulated on a grid of 144×144×192 points.

```
       N       E                     dE             d eps       ncg     rms          rms(c)
DAV:   1    -0.881162703645E+03   -0.88116E+03   -0.34416E+01 10144   0.652E+01    0.132E+01
DAV:   2    -0.877893216757E+03    0.32695E+01   -0.98394E+00  9824   0.526E+01    0.446E+00
DAV:   3    -0.878016318490E+03   -0.12310E+00   -0.42762E+00 10368   0.134E+01    0.410E+00
DAV:   4    -0.878048108914E+03   -0.31790E-01   -0.55612E-01 10216   0.881E+00    0.325E+00
DAV:   5    -0.878054044497E+03   -0.59356E-02   -0.59925E-02 10368   0.181E+00    0.226E+00
DAV:   6    -0.878054965990E+03   -0.92149E-03   -0.36113E-02 10336   0.233E+00    0.747E-01
DAV:   7    -0.878055664637E+03   -0.69865E-03   -0.11076E-02 10352   0.121E+00    0.220E-01
DAV:   8    -0.878055912786E+03   -0.24815E-03   -0.25055E-03  9968   0.361E-01    0.264E-01
DAV:   9    -0.878056042237E+03   -0.12945E-03   -0.77834E-04  6936   0.264E-01    0.320E-01
DAV:  10    -0.878056103284E+03   -0.61046E-04   -0.41221E-04  7912   0.149E-01    0.355E-01
DAV:  11    -0.878056087894E+03    0.15390E-04   -0.11625E-04  5648   0.134E-01
   1 F= -.87805609E+03 E0= -.87805609E+03  d E =-.104132E-47
```

This is critic2's table, with the atoms in order of atomic number. Volumes are in bohr³, each of 0.14818 Å³. The last column has the valence electrons in each basin, and the columns cp, ncp and mult, which label the sites, aren't used. Nor are Pop and Lap, the sums of the whole density and its Laplacian, which the cusps spoil.

```
* Integrated atomic properties
# Integrable properties 1 to 4
# Id   cp   ncp   Name  Z   mult     Volume            Pop             Lap          electrons
  1    1    1      O    8   --   9.03386580E+01  9.19812721E+00 -2.33037129E-02  7.16784482E+00
  2    2    2      O    8   --   1.14837641E+02  9.23098845E+00 -2.80192289E-01  7.23961556E+00
  3    3    3      O    8   --   9.29773931E+01  9.23444017E+00 -1.27507248E+00  7.26452454E+00
  4    4    4      O    8   --   1.07230318E+02  9.25992913E+00  9.53169768E-01  7.28111837E+00
  5    5    5      O    8   --   1.07651160E+02  9.45269693E+00 -5.36026638E-01  7.28398676E+00
  6    6    6      O    8   --   1.05792849E+02  9.26585799E+00 -8.03934692E-01  7.28680253E+00
  7    7    7      O    8   --   1.06824828E+02  9.29271708E+00 -2.66640944E+00  7.27823694E+00
  8    8    8      O    8   --   1.06554929E+02  9.25738448E+00 -1.95790324E-01  7.27281888E+00
  9    9    9      O    8   --   1.07487226E+02  9.26969212E+00  2.86134376E+00  7.28618417E+00
  10   10   10     O    8   --   1.03537944E+02  9.25340242E+00 -2.95543417E-01  7.25502154E+00
  11   11   11     O    8   --   1.15060444E+02  9.21445119E+00  6.58373777E-01  7.23973792E+00
  12   12   12     O    8   --   1.04409236E+02  9.23956150E+00 -3.58823512E-01  7.25980535E+00
  13   13   13     O    8   --   1.15388448E+02  9.22238357E+00  9.95207616E-02  7.25214600E+00
  14   14   14     O    8   --   1.04863367E+02  9.33887552E+00 -4.32482293E-01  7.25297758E+00
  15   15   15     O    8   --   1.19154312E+02  9.20801985E+00  3.65106376E-01  7.24131199E+00
  16   16   16     O    8   --   1.06278597E+02  9.25951642E+00  2.00408514E-01  7.28508243E+00
  17   17   17     O    8   --   1.07105622E+02  9.28278393E+00  7.13372829E-01  7.26599163E+00
  18   18   18     O    8   --   1.07315819E+02  9.24630029E+00 -6.77841925E-01  7.27906719E+00
  19   19   19     O    8   --   1.06134759E+02  9.27794918E+00 -2.57700472E-01  7.27890516E+00
  20   20   20     O    8   --   1.06020685E+02  9.28577910E+00  2.55249954E+00  7.27937763E+00
  21   21   21     O    8   --   1.05949809E+02  9.31287331E+00  3.35657553E-01  7.28574206E+00
  22   22   22     O    8   --   9.15195940E+01  9.13942450E+00  1.17624977E+00  7.16598241E+00
  23   23   23     O    8   --   1.07154393E+02  9.21816458E+00  9.30072363E-02  7.24803371E+00
  24   24   24     O    8   --   1.03720194E+02  9.29557486E+00 -2.76245698E-01  7.25127565E+00
  25   25   25     O    8   --   9.55795425E+01  9.30468504E+00  2.50297618E+00  7.25535062E+00
  26   26   26     O    8   --   8.94036640E+01  9.19746379E+00 -1.58222533E+00  7.16759968E+00
  27   27   27     O    8   --   1.06137622E+02  9.22213157E+00 -1.02573459E+00  7.23217582E+00
  28   28   28     O    8   --   1.06565129E+02  9.26469129E+00 -4.40833557E-01  7.27656873E+00
  29   29   29     O    8   --   1.06014996E+02  9.29129075E+00 -5.62759305E-01  7.28840049E+00
  30   30   30     O    8   --   1.05877006E+02  9.25585325E+00  5.73083015E-01  7.27158790E+00
  31   31   31     O    8   --   1.04814830E+02  9.24709614E+00  4.09012187E-01  7.26972208E+00
  32   32   32     O    8   --   1.06899453E+02  9.26155931E+00  3.12551311E-01  7.28619463E+00
  33   33   33     O    8   --   1.07301447E+02  9.26881809E+00  2.43644752E+00  7.27986831E+00
  34   34   34     O    8   --   1.03425477E+02  9.27218270E+00 -6.21916409E-01  7.27160373E+00
  35   35   35     O    8   --   1.05026352E+02  9.24671965E+00 -1.59017258E-01  7.24583733E+00
  36   36   36     O    8   --   9.04085632E+01  9.16608164E+00 -2.03968816E+00  7.17104109E+00
  37   37   37     K    19  --   1.24772171E+02  1.78120040E+01  4.00198456E-01  8.13715517E+00
  38   38   38     K    19  --   1.23729106E+02  1.81605151E+01  1.02719171E+00  8.13977534E+00
  39   39   39     K    19  --   1.26461114E+02  1.80285494E+01 -1.87403359E+00  8.13485507E+00
  40   40   40     K    19  --   1.34579536E+02  1.77433864E+01 -5.48106188E-01  8.12942939E+00
  41   41   41     K    19  --   1.25341189E+02  1.77165975E+01  7.23253392E-01  8.13642638E+00
  42   42   42     K    19  --   1.23651675E+02  1.99101896E+01 -4.04311440E+00  8.13850199E+00
  43   43   43     K    19  --   1.28318649E+02  1.80135854E+01 -2.19778828E+00  8.14337909E+00
  44   44   44     K    19  --   1.23929203E+02  1.80280215E+01  2.30745360E+00  8.13883473E+00
  45   45   45     Sb   51  --   6.42714653E+01  4.77558139E+01  1.57837793E-01  1.20141359E+01
  46   46   46     Sb   51  --   6.43454970E+01  5.84358251E+01 -1.96711036E+00  1.20110385E+01
  47   47   47     Sb   51  --   6.37958991E+01  4.67028849E+01  2.23023146E-01  1.20170533E+01
  48   48   48     Sb   51  --   6.35708352E+01  4.76063504E+01 -1.16542390E+00  1.20152969E+01
  49   49   49     Sb   51  --   6.37806459E+01  4.62984731E+01  3.11933418E-01  1.20114952E+01
  50   50   50     Sb   51  --   6.40750303E+01  4.61692730E+01  7.44790165E-02  1.20185203E+01
  51   51   51     Sb   51  --   6.37501679E+01  4.61900595E+01  9.37888070E-02  1.20124111E+01
  52   52   52     Sb   51  --   6.43736687E+01  4.61609682E+01  2.67252284E-01  1.20184863E+01
  53   53   53     Sb   51  --   6.43948494E+01  4.61329445E+01  2.90385843E-01  1.20044420E+01
  54   54   54     Sb   51  --   6.42165278E+01  4.61923519E+01  8.03210358E-02  1.20107571E+01
  55   55   55     Sb   51  --   6.36895613E+01  4.62447372E+01  4.56336344E-01  1.20201706E+01
  56   56   56     Sb   51  --   6.35522869E+01  4.65252594E+01  3.89607525E-03  1.20133973E+01
  57   57   57     Au   79  --   1.91165945E+02  7.89005504E+01 -1.08830235E+01  1.85446887E+01
  58   58   58     Au   79  --   1.71966316E+02  7.72219395E+01  2.10633457E+01  1.85709970E+01
  59   59   59     Tl   81  --   1.88749030E+02  7.52336776E+01 -4.57363272E-01  1.41956702E+01
  60   60   60     Tl   81  --   1.77935390E+02  7.56849701E+01 -6.07597176E+00  1.42055434E+01
------------------------------------------------------------------------------------------------
  Sum                            6.27917806E+03  1.35612439E+03 -2.86881630E-11  5.36000002E+02
```

critic2 took 13.1 s, reading the grids included, with 16 threads (AMD EPYC).

The basins hold 536.000 of the cell's 536 valence electrons, and fill 930.48 of its 930.48 Å³. An atom's charge is the valence count that the calculation gives it, less the electrons N in its basin. Its radius is that of a sphere of the basin's volume.

| Site | Atoms | Fractional position | Valence | N | Charge (e) | Volume (Å³) | Radius (Å) |
| --- | --- | --- | --- | --- | --- | --- | --- |
| K1 | 1 | 0.038 0.319 0.462 | 9 | 8.137 | +0.863 | 18.49 | 1.64 |
| K2 | 1 | 0.674 0.331 0.536 | 9 | 8.140 | +0.860 | 18.33 | 1.64 |
| K3 | 1 | 0.007 0.660 0.539 | 9 | 8.135 | +0.865 | 18.74 | 1.65 |
| K4 | 1 | 0.181 0.311 0.029 | 9 | 8.129 | +0.871 | 19.94 | 1.68 |
| K5 | 1 | 0.361 0.665 0.461 | 9 | 8.136 | +0.864 | 18.57 | 1.64 |
| K6 | 1 | 0.347 0.993 0.536 | 9 | 8.139 | +0.861 | 18.32 | 1.64 |
| K7 | 1 | 0.664 0.110 0.005 | 9 | 8.143 | +0.857 | 19.01 | 1.66 |
| K8 | 1 | 0.702 0.995 0.462 | 9 | 8.139 | +0.861 | 18.36 | 1.64 |
| Tl1 | 1 | 0.566 0.522 0.018 | 15 | 14.196 | +0.804 | 27.97 | 1.88 |
| Tl2 | 1 | 0.871 0.677 0.960 | 15 | 14.206 | +0.794 | 26.37 | 1.85 |
| Sb1 | 1 | 0.430 0.326 0.264 | 15 | 12.014 | +2.986 | 9.52 | 1.31 |
| Sb2 | 1 | 0.945 0.001 0.739 | 15 | 12.011 | +2.989 | 9.53 | 1.32 |
| Sb3 | 1 | 0.767 0.327 0.254 | 15 | 12.017 | +2.983 | 9.45 | 1.31 |
| Sb4 | 1 | 0.608 0.002 0.745 | 15 | 12.015 | +2.985 | 9.42 | 1.31 |
| Sb5 | 1 | 0.765 0.659 0.258 | 15 | 12.011 | +2.989 | 9.45 | 1.31 |
| Sb6 | 1 | 0.278 0.329 0.742 | 15 | 12.018 | +2.982 | 9.49 | 1.31 |
| Sb7 | 1 | 0.100 0.654 0.252 | 15 | 12.012 | +2.988 | 9.45 | 1.31 |
| Sb8 | 1 | 0.947 0.328 0.747 | 15 | 12.018 | +2.982 | 9.54 | 1.32 |
| Sb9 | 1 | 0.096 0.997 0.253 | 15 | 12.004 | +2.996 | 9.54 | 1.32 |
| Sb10 | 1 | 0.615 0.658 0.736 | 15 | 12.011 | +2.989 | 9.52 | 1.31 |
| Sb11 | 1 | 0.440 0.991 0.253 | 15 | 12.020 | +2.980 | 9.44 | 1.31 |
| Sb12 | 1 | 0.281 0.658 0.746 | 15 | 12.013 | +2.987 | 9.42 | 1.31 |
| Au1 | 1 | 0.090 0.868 0.997 | 19 | 18.545 | +0.455 | 28.33 | 1.89 |
| Au2 | 1 | 0.413 0.890 0.995 | 19 | 18.571 | +0.429 | 25.48 | 1.83 |
| O1 | 1 | 0.124 0.870 0.834 | 6 | 7.168 | -1.168 | 13.39 | 1.47 |
| O2 | 1 | 0.838 0.202 0.832 | 6 | 7.240 | -1.240 | 17.02 | 1.60 |
| O3 | 1 | 0.791 0.920 0.830 | 6 | 7.264 | -1.264 | 13.78 | 1.49 |
| O4 | 1 | 0.870 0.127 0.347 | 6 | 7.281 | -1.281 | 15.89 | 1.56 |
| O5 | 1 | 0.806 0.458 0.349 | 6 | 7.284 | -1.284 | 15.95 | 1.56 |
| O6 | 1 | 0.539 0.394 0.353 | 6 | 7.287 | -1.287 | 15.68 | 1.55 |
| O7 | 1 | 0.047 0.128 0.651 | 6 | 7.278 | -1.278 | 15.83 | 1.56 |
| O8 | 1 | 0.108 0.794 0.655 | 6 | 7.273 | -1.273 | 15.79 | 1.56 |
| O9 | 1 | 0.773 0.063 0.649 | 6 | 7.286 | -1.286 | 15.93 | 1.56 |
| O10 | 1 | 0.716 0.531 0.167 | 6 | 7.255 | -1.255 | 15.34 | 1.54 |
| O11 | 1 | 0.000 0.197 0.165 | 6 | 7.240 | -1.240 | 17.05 | 1.60 |
| O12 | 1 | 0.660 0.252 0.170 | 6 | 7.260 | -1.260 | 15.47 | 1.55 |
| O13 | 1 | 0.454 0.203 0.836 | 6 | 7.252 | -1.252 | 17.10 | 1.60 |
| O14 | 1 | 0.173 0.535 0.834 | 6 | 7.253 | -1.253 | 15.54 | 1.55 |
| O15 | 1 | 0.121 0.259 0.836 | 6 | 7.241 | -1.241 | 17.66 | 1.62 |
| O16 | 1 | 0.199 0.464 0.352 | 6 | 7.285 | -1.285 | 15.75 | 1.55 |
| O17 | 1 | 0.137 0.794 0.339 | 6 | 7.266 | -1.266 | 15.87 | 1.56 |
| O18 | 1 | 0.871 0.731 0.347 | 6 | 7.279 | -1.279 | 15.90 | 1.56 |
| O19 | 1 | 0.374 0.462 0.651 | 6 | 7.279 | -1.279 | 15.73 | 1.55 |
| O20 | 1 | 0.441 0.127 0.651 | 6 | 7.279 | -1.279 | 15.71 | 1.55 |
| O21 | 1 | 0.107 0.395 0.651 | 6 | 7.286 | -1.286 | 15.70 | 1.55 |
| O22 | 1 | 0.051 0.863 0.159 | 6 | 7.166 | -1.166 | 13.56 | 1.48 |
| O23 | 1 | 0.333 0.524 0.169 | 6 | 7.248 | -1.248 | 15.88 | 1.56 |
| O24 | 1 | 0.999 0.575 0.167 | 6 | 7.251 | -1.251 | 15.37 | 1.54 |
| O25 | 1 | 0.790 0.542 0.828 | 6 | 7.255 | -1.255 | 14.16 | 1.50 |
| O26 | 1 | 0.505 0.868 0.834 | 6 | 7.168 | -1.168 | 13.25 | 1.47 |
| O27 | 1 | 0.461 0.584 0.829 | 6 | 7.232 | -1.232 | 15.73 | 1.55 |
| O28 | 1 | 0.534 0.794 0.347 | 6 | 7.277 | -1.277 | 15.79 | 1.56 |
| O29 | 1 | 0.468 0.125 0.353 | 6 | 7.288 | -1.288 | 15.71 | 1.55 |
| O30 | 1 | 0.210 0.054 0.341 | 6 | 7.272 | -1.272 | 15.69 | 1.55 |
| O31 | 1 | 0.702 0.801 0.653 | 6 | 7.270 | -1.270 | 15.53 | 1.55 |
| O32 | 1 | 0.780 0.457 0.648 | 6 | 7.286 | -1.286 | 15.84 | 1.56 |
| O33 | 1 | 0.439 0.729 0.648 | 6 | 7.280 | -1.280 | 15.90 | 1.56 |
| O34 | 1 | 0.387 0.197 0.168 | 6 | 7.272 | -1.272 | 15.33 | 1.54 |
| O35 | 1 | 0.670 0.863 0.166 | 6 | 7.246 | -1.246 | 15.56 | 1.55 |
| O36 | 1 | 0.334 0.916 0.158 | 6 | 7.171 | -1.171 | 13.40 | 1.47 |

For an error bar the charges were found again in r²SCAN with lighter settings: 500 eV, a 2×2×1 mesh, a grid of 120×120×150 points and no rVV10.

```
* Integrated atomic properties
# Integrable properties 1 to 4
# Id   cp   ncp   Name  Z   mult     Volume            Pop             Lap          electrons
  1    1    1      O    8   --   9.00443857E+01  9.19008059E+00  1.19886912E+00  7.16548719E+00
  2    2    2      O    8   --   1.14816034E+02  9.21736768E+00 -1.27730353E-01  7.23896463E+00
  3    3    3      O    8   --   9.28350557E+01  9.19066135E+00  7.17048534E-01  7.26354287E+00
  4    4    4      O    8   --   1.07100835E+02  9.28889929E+00  9.69619914E-01  7.28054727E+00
  5    5    5      O    8   --   1.07492391E+02  9.27409185E+00  7.92395429E-01  7.28274265E+00
  6    6    6      O    8   --   1.05604821E+02  9.33011275E+00  3.43464406E-01  7.28616601E+00
  7    7    7      O    8   --   1.06688989E+02  9.21598452E+00  4.87029514E-01  7.27695739E+00
  8    8    8      O    8   --   1.06344863E+02  9.27684998E+00  1.35987791E-01  7.27189908E+00
  9    9    9      O    8   --   1.07307515E+02  9.22451042E+00  8.34973276E-01  7.28451606E+00
  10   10   10     O    8   --   1.03400800E+02  9.32097029E+00  7.36090806E-01  7.25402048E+00
  11   11   11     O    8   --   1.14970424E+02  9.19672414E+00 -7.53083634E-01  7.23921978E+00
  12   12   12     O    8   --   1.04313450E+02  9.18978493E+00 -9.87333641E-01  7.25908920E+00
  13   13   13     O    8   --   1.15403353E+02  9.19974980E+00  6.19154283E-01  7.25153872E+00
  14   14   14     O    8   --   1.04822003E+02  9.40612037E+00 -3.19520488E-01  7.25280855E+00
  15   15   15     O    8   --   1.19124455E+02  9.18306941E+00 -2.39938602E-01  7.24090118E+00
  16   16   16     O    8   --   1.06204781E+02  9.28528337E+00  4.23848650E-01  7.28452704E+00
  17   17   17     O    8   --   1.06960409E+02  9.26314563E+00  4.32220416E-01  7.26557763E+00
  18   18   18     O    8   --   1.07106483E+02  9.29766389E+00 -1.17288578E+00  7.27788567E+00
  19   19   19     O    8   --   1.05999185E+02  9.21119837E+00 -2.19136631E-01  7.27785633E+00
  20   20   20     O    8   --   1.05865171E+02  9.25633793E+00 -8.79852716E-01  7.27872776E+00
  21   21   21     O    8   --   1.05719758E+02  9.22704539E+00  6.95521620E-01  7.28453322E+00
  22   22   22     O    8   --   9.12370973E+01  9.17594014E+00  9.90696104E-01  7.16416974E+00
  23   23   23     O    8   --   1.07103622E+02  9.27998690E+00 -2.93478482E-01  7.24752349E+00
  24   24   24     O    8   --   1.03589023E+02  9.58730247E+00  8.76634078E-01  7.24966598E+00
  25   25   25     O    8   --   9.53843712E+01  9.30850321E+00  9.10976220E-02  7.25440182E+00
  26   26   26     O    8   --   8.92146652E+01  9.21677760E+00 -1.41041728E+00  7.16552818E+00
  27   27   27     O    8   --   1.05972252E+02  9.17264840E+00  2.30958611E-02  7.23125745E+00
  28   28   28     O    8   --   1.06444193E+02  9.35789971E+00 -3.83505016E-01  7.27605082E+00
  29   29   29     O    8   --   1.05784884E+02  9.54294063E+00 -7.08109664E-01  7.28707770E+00
  30   30   30     O    8   --   1.05707943E+02  9.25474642E+00 -1.42435883E-01  7.27101469E+00
  31   31   31     O    8   --   1.04657685E+02  9.34094181E+00 -4.94574922E-02  7.26862821E+00
  32   32   32     O    8   --   1.06678847E+02  9.26596537E+00 -1.01193299E+00  7.28526782E+00
  33   33   33     O    8   --   1.07075141E+02  9.25200746E+00 -1.69338331E-01  7.27803842E+00
  34   34   34     O    8   --   1.03352680E+02  9.24845738E+00  4.75183009E-01  7.27052649E+00
  35   35   35     O    8   --   1.04957693E+02  9.26555570E+00  4.74007546E-01  7.24523611E+00
  36   36   36     O    8   --   9.01984386E+01  9.23440198E+00 -1.95603600E+00  7.16875720E+00
  37   37   37     K    19  --   1.24821779E+02  1.77171174E+01  2.20245196E-01  8.13690552E+00
  38   38   38     K    19  --   1.23829635E+02  1.76498852E+01 -6.68496118E-01  8.13945215E+00
  39   39   39     K    19  --   1.26505195E+02  1.89848180E+01 -3.49788286E-01  8.13414393E+00
  40   40   40     K    19  --   1.34550014E+02  1.78481836E+01  1.73570262E-01  8.12812830E+00
  41   41   41     K    19  --   1.25440674E+02  1.93034913E+01 -2.22352925E+00  8.13592085E+00
  42   42   42     K    19  --   1.23754514E+02  1.79560410E+01  1.64168410E+00  8.13825881E+00
  43   43   43     K    19  --   1.28262427E+02  1.77919376E+01  3.07232739E+00  8.14152218E+00
  44   44   44     K    19  --   1.24036184E+02  1.72792146E+01  1.52223993E+00  8.13840193E+00
  45   45   45     Sb   51  --   6.47207200E+01  4.56195972E+01 -7.66339535E-02  1.20173503E+01
  46   46   46     Sb   51  --   6.48466823E+01  4.68382177E+01 -8.22081875E-01  1.20161160E+01
  47   47   47     Sb   51  --   6.42106330E+01  4.87153971E+01 -2.45610117E-01  1.20204277E+01
  48   48   48     Sb   51  --   6.39216029E+01  4.71285381E+01 -5.77029605E-01  1.20192093E+01
  49   49   49     Sb   51  --   6.42574721E+01  4.61495604E+01  8.10637132E-02  1.20153299E+01
  50   50   50     Sb   51  --   6.44907109E+01  4.55576291E+01 -2.56382896E-01  1.20222956E+01
  51   51   51     Sb   51  --   6.41310187E+01  4.65514170E+01 -2.64563758E-01  1.20164839E+01
  52   52   52     Sb   51  --   6.48249035E+01  4.73316391E+01 -2.72331899E-01  1.20220859E+01
  53   53   53     Sb   51  --   6.48120349E+01  4.69466230E+01 -4.16574464E-01  1.20077884E+01
  54   54   54     Sb   51  --   6.46825020E+01  4.57552389E+01  5.79089614E-02  1.20146955E+01
  55   55   55     Sb   51  --   6.40252811E+01  4.90823668E+01  1.57708023E+00  1.20237822E+01
  56   56   56     Sb   51  --   6.39196783E+01  4.74326274E+01 -1.13618159E-02  1.20170801E+01
  57   57   57     Au   79  --   1.91163309E+02  7.34017197E+01 -5.69533399E+00  1.85453499E+01
  58   58   58     Au   79  --   1.72011986E+02  7.31682013E+01  1.95014027E+00  1.85722915E+01
  59   59   59     Tl   81  --   1.88507357E+02  7.31952512E+01  4.79371972E-01  1.41925135E+01
  60   60   60     Tl   81  --   1.77968055E+02  7.81675648E+01  6.11341008E-01  1.42038166E+01
------------------------------------------------------------------------------------------------
  Sum                            6.27917806E+03  1.33932200E+03 -3.72435416E-12  5.36000003E+02
```

critic2 took 10.6 s, reading the grids included, with 16 threads (AMD EPYC).

Then they were found with those settings in the hybrid HSE06.

```
       N       E                     dE             d eps       ncg     rms          rms(c)
DAV:   1    -0.435487672006E+03   -0.43549E+03   -0.81727E+00  4232   0.184E+01    0.697E+00
DAV:   2    -0.435617611832E+03   -0.12994E+00   -0.10244E+00  4592   0.717E+00    0.531E+00
DAV:   3    -0.435629820234E+03   -0.12208E-01   -0.17579E-01  4144   0.273E+00    0.428E+00
DAV:   4    -0.435632983269E+03   -0.31630E-02   -0.67818E-02  3240   0.177E+00    0.322E+00
DAV:   5    -0.435635182342E+03   -0.21991E-02   -0.29115E-02  2864   0.118E+00    0.256E+00
DAV:   6    -0.435635623447E+03   -0.44110E-03   -0.97532E-03  2280   0.924E-01    0.194E+00
DAV:   7    -0.435635340262E+03    0.28319E-03   -0.18503E-03  1440   0.723E-01    0.153E+00
DAV:   8    -0.435635171969E+03    0.16829E-03   -0.14264E-03  1440   0.607E-01    0.120E+00
DAV:   9    -0.435635112213E+03    0.59756E-04   -0.12585E-03  1440   0.585E-01    0.919E-01
DAV:  10    -0.435635119655E+03   -0.74413E-05   -0.11641E-03  1440   0.559E-01    0.700E-01
DAV:  11    -0.435635168045E+03   -0.48390E-04   -0.10951E-03  1440   0.536E-01    0.528E-01
DAV:  12    -0.435635235992E+03   -0.67947E-04   -0.10090E-03  1416   0.533E-01    0.401E-01
DAV:  13    -0.435635313609E+03   -0.77617E-04   -0.94525E-04  1416   0.495E-01    0.303E-01
DAV:  14    -0.435635392221E+03   -0.78612E-04   -0.85972E-04  1344   0.504E-01
   1 F= -.43563539E+03 E0= -.43563539E+03  d E =-.944893E-72
```

```
* Integrated atomic properties
# Integrable properties 1 to 4
# Id   cp   ncp   Name  Z   mult     Volume            Pop             Lap          electrons
  1    1    1      O    8   --   9.04495573E+01  9.20453582E+00  1.22961139E+00  7.17962590E+00
  2    2    2      O    8   --   1.15104081E+02  9.22612107E+00 -1.06486949E-01  7.24761279E+00
  3    3    3      O    8   --   9.30732377E+01  9.20109281E+00  5.91713538E-01  7.27364629E+00
  4    4    4      O    8   --   1.07156937E+02  9.29535839E+00  8.48932047E-01  7.28658933E+00
  5    5    5      O    8   --   1.07558203E+02  9.28063225E+00  7.52887607E-01  7.28889610E+00
  6    6    6      O    8   --   1.05651309E+02  9.33647736E+00  3.18456342E-01  7.29216339E+00
  7    7    7      O    8   --   1.06745441E+02  9.22248388E+00  4.21363298E-01  7.28302173E+00
  8    8    8      O    8   --   1.06423797E+02  9.28372755E+00  1.41775061E-01  7.27838607E+00
  9    9    9      O    8   --   1.07359482E+02  9.23053959E+00  7.63141789E-01  7.29016568E+00
  10   10   10     O    8   --   1.03680595E+02  9.33237765E+00  7.08188118E-01  7.26522119E+00
  11   11   11     O    8   --   1.15276385E+02  9.20462534E+00 -8.10639161E-01  7.24697162E+00
  12   12   12     O    8   --   1.04604404E+02  9.20001079E+00 -9.85717884E-01  7.26906140E+00
  13   13   13     O    8   --   1.15613169E+02  9.20822267E+00  6.30054189E-01  7.25979421E+00
  14   14   14     O    8   --   1.05087308E+02  9.41659220E+00 -3.12667567E-01  7.26316033E+00
  15   15   15     O    8   --   1.19514378E+02  9.19122554E+00 -3.75097330E-01  7.24896874E+00
  16   16   16     O    8   --   1.06273050E+02  9.29164048E+00  3.96481710E-01  7.29054520E+00
  17   17   17     O    8   --   1.07035161E+02  9.27019752E+00  4.35065710E-01  7.27220597E+00
  18   18   18     O    8   --   1.07147878E+02  9.30405314E+00 -1.15604831E+00  7.28388559E+00
  19   19   19     O    8   --   1.06050959E+02  9.21735093E+00 -1.62282323E-01  7.28359901E+00
  20   20   20     O    8   --   1.05929819E+02  9.26273051E+00 -8.61748510E-01  7.28467026E+00
  21   21   21     O    8   --   1.05773250E+02  9.23343911E+00  7.83153778E-01  7.29048509E+00
  22   22   22     O    8   --   9.16440219E+01  9.19040094E+00  9.66879539E-01  7.17830397E+00
  23   23   23     O    8   --   1.07406056E+02  9.29011721E+00 -1.68713741E-01  7.25754498E+00
  24   24   24     O    8   --   1.03808021E+02  9.59665498E+00  1.06385282E+00  7.25891728E+00
  25   25   25     O    8   --   9.57062684E+01  9.32106778E+00  6.67431365E-02  7.26670111E+00
  26   26   26     O    8   --   8.95992395E+01  9.23128752E+00 -1.36980425E+00  7.17969331E+00
  27   27   27     O    8   --   1.06339279E+02  9.18345167E+00 -1.05567206E-01  7.24179728E+00
  28   28   28     O    8   --   1.06509338E+02  9.36445960E+00 -2.99806394E-01  7.28224794E+00
  29   29   29     O    8   --   1.05842421E+02  9.54882719E+00 -7.01121810E-01  7.29270753E+00
  30   30   30     O    8   --   1.05774023E+02  9.26147328E+00 -2.83806640E-01  7.27731577E+00
  31   31   31     O    8   --   1.04737195E+02  9.34793211E+00 -4.83338838E-02  7.27521510E+00
  32   32   32     O    8   --   1.06726983E+02  9.27238928E+00 -1.08682270E+00  7.29131021E+00
  33   33   33     O    8   --   1.07132966E+02  9.25886641E+00 -4.88615324E-02  7.28444381E+00
  34   34   34     O    8   --   1.03434219E+02  9.25575528E+00  4.20864897E-01  7.27755047E+00
  35   35   35     O    8   --   1.05261731E+02  9.27611508E+00  3.67344413E-01  7.25553531E+00
  36   36   36     O    8   --   9.05954226E+01  9.24914592E+00 -1.85538590E+00  7.18319084E+00
  37   37   37     K    19  --   1.24909164E+02  1.77127602E+01  2.30585912E-01  8.13282892E+00
  38   38   38     K    19  --   1.23899786E+02  1.76453639E+01 -5.84328892E-01  8.13521254E+00
  39   39   39     K    19  --   1.26614027E+02  1.89806703E+01 -3.38228847E-01  8.13016976E+00
  40   40   40     K    19  --   1.34936229E+02  1.78453454E+01  4.87734805E-02  8.12619594E+00
  41   41   41     K    19  --   1.25526852E+02  1.92992499E+01 -2.15236576E+00  8.13180187E+00
  42   42   42     K    19  --   1.23816887E+02  1.79515463E+01  1.62439116E+00  8.13397727E+00
  43   43   43     K    19  --   1.28568998E+02  1.77887449E+01  3.50090619E+00  8.13923835E+00
  44   44   44     K    19  --   1.24105582E+02  1.72746685E+01  1.53018338E+00  8.13416291E+00
  45   45   45     Sb   51  --   6.43724171E+01  4.56040657E+01 -3.09086183E-02  1.20021111E+01
  46   46   46     Sb   51  --   6.44924071E+01  4.68221401E+01 -7.32923771E-01  1.20003572E+01
  47   47   47     Sb   51  --   6.38709453E+01  4.87004348E+01 -1.84133854E-01  1.20056234E+01
  48   48   48     Sb   51  --   6.35802817E+01  4.71130296E+01 -6.00995980E-01  1.20039628E+01
  49   49   49     Sb   51  --   6.39320665E+01  4.61347560E+01  9.78511455E-02  1.20006864E+01
  50   50   50     Sb   51  --   6.41513689E+01  4.55422315E+01 -2.48972619E-01  1.20071568E+01
  51   51   51     Sb   51  --   6.37882365E+01  4.65357780E+01 -2.61521008E-01  1.20010816E+01
  52   52   52     Sb   51  --   6.44668260E+01  4.73163726E+01 -2.52416900E-01  1.20070658E+01
  53   53   53     Sb   51  --   6.44309881E+01  4.69294614E+01 -2.72129049E-01  1.19910399E+01
  54   54   54     Sb   51  --   6.43218361E+01  4.57392280E+01  4.77911818E-02  1.19989506E+01
  55   55   55     Sb   51  --   6.36823974E+01  4.90667417E+01  1.54524227E+00  1.20083358E+01
  56   56   56     Sb   51  --   6.35811904E+01  4.74171715E+01 -1.01662781E-02  1.20017862E+01
  57   57   57     Au   79  --   1.89898826E+02  7.33805841E+01 -5.61447717E+00  1.85255491E+01
  58   58   58     Au   79  --   1.71036916E+02  7.31489921E+01  1.49516379E+00  1.85539569E+01
  59   59   59     Tl   81  --   1.87820096E+02  7.31694859E+01  4.26464184E-02  1.41682297E+01
  60   60   60     Tl   81  --   1.77348153E+02  7.81418483E+01  9.52436518E-01  1.41793712E+01
------------------------------------------------------------------------------------------------
  Sum                            6.27917806E+03  1.33932205E+03 -1.16625598E-11  5.36000003E+02
```

The error bar is the root of the sum of the squares of the two changes in each element's mean. It covers the settings and the choice between these two functionals, and not the choice of how to divide space.

| Element | First run (e) | Lighter settings (e) | HSE06 (e) | ± |
| --- | --- | --- | --- | --- |
| K | +0.863 | +0.863 | +0.867 | 0.004 |
| Tl | +0.799 | +0.802 | +0.826 | 0.024 |
| Sb | +2.986 | +2.982 | +2.998 | 0.016 |
| Au | +0.442 | +0.441 | +0.460 | 0.019 |
| O | -1.256 | -1.255 | -1.263 | 0.008 |

Hirshfeld's rule divides space otherwise. It shares the density at each point among the atoms in proportion to their free, neutral densities, and usually gives smaller charges. Here it was applied to the smooth valence density of the first run.

```
* Integrated atomic properties
# Integrable properties 1 to 4
# Id   cp   ncp   Name  Z   mult     Volume            Pop             Lap          electrons
  1    1    1      O    8   --   5.74399394E+01  8.30427392E+00 -2.33108587E+00  6.26757719E+00
  2    2    2      O    8   --   6.85220524E+01  8.32474051E+00 -2.30776532E+00  6.32647279E+00
  3    3    3      O    8   --   5.79217830E+01  8.30183192E+00 -2.43959496E+00  6.32410899E+00
  4    4    4      O    8   --   6.26740667E+01  8.31788785E+00 -2.43803696E+00  6.33266798E+00
  5    5    5      O    8   --   6.27748432E+01  8.51008378E+00 -2.44888295E+00  6.33522830E+00
  6    6    6      O    8   --   6.20802788E+01  8.32455464E+00 -2.43848940E+00  6.33922214E+00
  7    7    7      O    8   --   6.25568894E+01  8.35385130E+00 -2.42236703E+00  6.33282891E+00
  8    8    8      O    8   --   6.23290402E+01  8.31718744E+00 -2.43512350E+00  6.32595386E+00
  9    9    9      O    8   --   6.24208140E+01  8.32176773E+00 -2.44420655E+00  6.33148168E+00
  10   10   10     O    8   --   6.17903544E+01  8.32012022E+00 -2.42177824E+00  6.31416862E+00
  11   11   11     O    8   --   6.82327573E+01  8.31042207E+00 -2.30560819E+00  6.32905653E+00
  12   12   12     O    8   --   6.33866329E+01  8.31814331E+00 -2.37224074E+00  6.33136930E+00
  13   13   13     O    8   --   6.85175766E+01  8.30297429E+00 -2.34493707E+00  6.32619694E+00
  14   14   14     O    8   --   6.25543504E+01  8.41094474E+00 -2.42409173E+00  6.31769455E+00
  15   15   15     O    8   --   7.09527132E+01  8.30387891E+00 -2.28856297E+00  6.33046836E+00
  16   16   16     O    8   --   6.24331406E+01  8.31479948E+00 -2.44872910E+00  6.33406256E+00
  17   17   17     O    8   --   6.25750688E+01  8.34578104E+00 -2.43058867E+00  6.32237295E+00
  18   18   18     O    8   --   6.27168676E+01  8.30683262E+00 -2.42777183E+00  6.33324699E+00
  19   19   19     O    8   --   6.25289454E+01  8.33616210E+00 -2.44259926E+00  6.33051336E+00
  20   20   20     O    8   --   6.22739844E+01  8.34161289E+00 -2.43924154E+00  6.32854075E+00
  21   21   21     O    8   --   6.23423424E+01  8.37154389E+00 -2.43706790E+00  6.33810559E+00
  22   22   22     O    8   --   5.75884186E+01  8.24563831E+00 -2.33478369E+00  6.26586486E+00
  23   23   23     O    8   --   6.27058708E+01  8.28884627E+00 -2.41959291E+00  6.31088480E+00
  24   24   24     O    8   --   6.36152175E+01  8.37653020E+00 -2.36743245E+00  6.32528601E+00
  25   25   25     O    8   --   5.85699251E+01  8.36989714E+00 -2.45526127E+00  6.31268401E+00
  26   26   26     O    8   --   5.67278124E+01  8.30693539E+00 -2.35114821E+00  6.27074548E+00
  27   27   27     O    8   --   6.44492935E+01  8.31032438E+00 -2.34886420E+00  6.31272143E+00
  28   28   28     O    8   --   6.26977351E+01  8.32705367E+00 -2.42969461E+00  6.33257800E+00
  29   29   29     O    8   --   6.19976692E+01  8.34161289E+00 -2.45386602E+00  6.33221015E+00
  30   30   30     O    8   --   6.19006784E+01  8.31118491E+00 -2.44792065E+00  6.32015814E+00
  31   31   31     O    8   --   6.19293845E+01  8.30838979E+00 -2.44269050E+00  6.32431401E+00
  32   32   32     O    8   --   6.24494330E+01  8.31865819E+00 -2.43729435E+00  6.33703105E+00
  33   33   33     O    8   --   6.26714744E+01  8.33029801E+00 -2.42507005E+00  6.33512778E+00
  34   34   34     O    8   --   6.31250820E+01  8.34747275E+00 -2.37416796E+00  6.34041449E+00
  35   35   35     O    8   --   6.48419354E+01  8.33176401E+00 -2.35528268E+00  6.32403797E+00
  36   36   36     O    8   --   5.68636377E+01  8.27204464E+00 -2.35276329E+00  6.27093473E+00
  37   37   37     K    19  --   1.78154939E+02  1.83950687E+01  1.99733428E+00  8.71290021E+00
  38   38   38     K    19  --   1.77640799E+02  1.87463413E+01  2.00311967E+00  8.71819279E+00
  39   39   39     K    19  --   1.79539167E+02  1.86088287E+01  1.98837669E+00  8.70774716E+00
  40   40   40     K    19  --   2.04713365E+02  1.83871127E+01  2.15628029E+00  8.76253128E+00
  41   41   41     K    19  --   1.79358993E+02  1.82997805E+01  2.00176345E+00  8.71223449E+00
  42   42   42     K    19  --   1.78094761E+02  2.04954670E+01  2.00826015E+00  8.71650886E+00
  43   43   43     K    19  --   1.91994064E+02  1.86587724E+01  2.13333550E+00  8.77616549E+00
  44   44   44     K    19  --   1.77894673E+02  1.86119122E+01  2.00281303E+00  8.71542339E+00
  45   45   45     Sb   51  --   1.47615114E+02  5.00225818E+01  5.43344148E+00  1.43053676E+01
  46   46   46     Sb   51  --   1.49114955E+02  6.07063518E+01  5.45331911E+00  1.43056905E+01
  47   47   47     Sb   51  --   1.47608954E+02  4.89851226E+01  5.50476677E+00  1.43233688E+01
  48   48   48     Sb   51  --   1.44290257E+02  4.98908796E+01  5.53286512E+00  1.43247184E+01
  49   49   49     Sb   51  --   1.47927029E+02  4.85772176E+01  5.50263374E+00  1.43133317E+01
  50   50   50     Sb   51  --   1.49787524E+02  4.84426884E+01  5.49803517E+00  1.43159757E+01
  51   51   51     Sb   51  --   1.47516431E+02  4.84759715E+01  5.56621466E+00  1.43222217E+01
  52   52   52     Sb   51  --   1.50249843E+02  4.84401258E+01  5.52004227E+00  1.43213913E+01
  53   53   53     Sb   51  --   1.50344760E+02  4.84054768E+01  5.57055347E+00  1.43000789E+01
  54   54   54     Sb   51  --   1.46975830E+02  4.84702879E+01  5.54172509E+00  1.43117038E+01
  55   55   55     Sb   51  --   1.44258996E+02  4.85269140E+01  5.51163156E+00  1.43272493E+01
  56   56   56     Sb   51  --   1.46749191E+02  4.88160477E+01  5.59010357E+00  1.43278847E+01
  57   57   57     Au   79  --   1.84187370E+02  7.90921117E+01  4.09672511E-01  1.87405861E+01
  58   58   58     Au   79  --   1.68976553E+02  7.73809606E+01  3.19563457E-01  1.87333730E+01
  59   59   59     Tl   81  --   2.23033707E+02  7.56980947E+01  1.62259893E+00  1.46666810E+01
  60   60   60     Tl   81  --   2.11992779E+02  7.61442338E+01  1.61615264E+00  1.46723450E+01
------------------------------------------------------------------------------------------------
  Sum                            6.27917806E+03  1.35612439E+03 -2.67397815E-09  5.36000002E+02
```

critic2 took 27.6 s, reading the grids included, with 16 threads (AMD EPYC).

| Element | Valence | Mean N | Hirshfeld charge (e) | Bader charge (e) |
| --- | --- | --- | --- | --- |
| K | 9 | 8.728 | +0.272 | +0.863 |
| Tl | 15 | 14.669 | +0.330 | +0.799 |
| Sb | 15 | 14.317 | +0.683 | +2.986 |
| Au | 19 | 18.737 | +0.263 | +0.442 |
| O | 6 | 6.321 | -0.321 | -1.256 |

The nominal charges are oxidation states that were assumed with the composition, and not calculated, so they need not be this structure's. Against them the mean Bader charges are K +0.86 for +1 (86%), Tl +0.80 for +1 (80%), Sb +2.99 for +5 (60%), Au +0.44 for +1 (44%) and O -1.26 for -2 (63%).

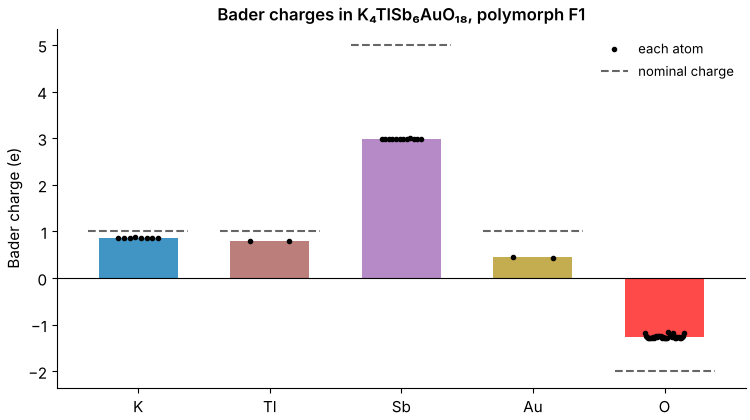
Ordering F1-14 (P1). The Bader charge of each atom (dots) and each element's mean (bars), with the assumed nominal charges (dashed).

Neighbours are pairs with no third atom in the sphere that they span, and within 1.2 times either atom's nearest distance, with each distance scaled by the two covalent radii. A contact with under a fifth of the density of the densest one between the same elements is left out, as is one whose line dips twice. Along each pair's straight line the density of all electrons was interpolated, and its least value found. That lies close to the bond critical point of an unbent bond. It is low where closed shells touch, and higher where electrons are shared. Its place divides the distance into two radii.

| Pair | Distance (Å) | In the cell | Least density (e/Å³) | First radius (Å) | Second radius (Å) |
| --- | --- | --- | --- | --- | --- |
| Sb7–O23 | 1.974 | 1 | 0.867 | 1.01 | 0.97 |
| Sb9–O11 | 1.974 | 1 | 0.878 | 1.01 | 0.97 |
| Sb7–O24 | 1.975 | 1 | 0.876 | 1.01 | 0.97 |
| Sb12–O27 | 1.975 | 1 | 0.872 | 1.01 | 0.97 |
| Sb11–O35 | 1.976 | 1 | 0.873 | 1.01 | 0.97 |
| Sb2–O7 | 1.978 | 1 | 0.866 | 1.01 | 0.97 |
| Sb4–O13 | 1.981 | 1 | 0.868 | 1.01 | 0.97 |
| Sb9–O30 | 1.982 | 1 | 0.855 | 1.01 | 0.97 |
| Sb11–O34 | 1.983 | 1 | 0.857 | 1.01 | 0.97 |
| Sb10–O32 | 1.984 | 1 | 0.853 | 1.01 | 0.97 |
| Sb8–O15 | 1.985 | 1 | 0.856 | 1.01 | 0.97 |
| Sb9–O17 | 1.985 | 1 | 0.849 | 1.01 | 0.97 |
| Sb10–O31 | 1.985 | 1 | 0.850 | 1.01 | 0.97 |
| Sb4–O20 | 1.987 | 1 | 0.853 | 1.01 | 0.97 |
| Sb2–O8 | 1.988 | 1 | 0.842 | 1.01 | 0.97 |
| Sb3–O12 | 1.988 | 1 | 0.846 | 1.01 | 0.97 |
| Sb9–O4 | 1.989 | 1 | 0.847 | 1.01 | 0.97 |
| Sb12–O14 | 1.991 | 1 | 0.842 | 1.02 | 0.98 |
| Sb12–O19 | 1.991 | 1 | 0.836 | 1.02 | 0.98 |
| Sb10–O27 | 1.992 | 1 | 0.838 | 1.02 | 0.98 |
| Sb1–O6 | 1.993 | 1 | 0.837 | 1.02 | 0.98 |
| Sb2–O2 | 1.993 | 1 | 0.846 | 1.02 | 0.98 |
| Sb10–O33 | 1.993 | 1 | 0.834 | 1.02 | 0.98 |
| Sb2–O9 | 1.994 | 1 | 0.829 | 1.02 | 0.98 |
| Sb3–O10 | 1.995 | 1 | 0.838 | 1.02 | 0.98 |
| Sb11–O30 | 1.995 | 1 | 0.830 | 1.02 | 0.98 |
| Sb1–O29 | 1.996 | 1 | 0.831 | 1.02 | 0.98 |
| Sb6–O15 | 1.997 | 1 | 0.835 | 1.02 | 0.98 |
| Sb6–O21 | 1.997 | 1 | 0.832 | 1.02 | 0.98 |
| Sb7–O17 | 1.997 | 1 | 0.826 | 1.02 | 0.98 |
| Sb8–O2 | 1.997 | 1 | 0.829 | 1.02 | 0.98 |
| Sb1–O16 | 1.998 | 1 | 0.825 | 1.02 | 0.98 |
| Sb7–O18 | 2.000 | 1 | 0.828 | 1.02 | 0.98 |
| Sb5–O28 | 2.001 | 1 | 0.824 | 1.02 | 0.98 |
| Sb5–O10 | 2.001 | 1 | 0.821 | 1.02 | 0.98 |
| Sb6–O20 | 2.001 | 1 | 0.822 | 1.02 | 0.98 |
| Sb11–O28 | 2.001 | 1 | 0.820 | 1.02 | 0.98 |
| Sb5–O18 | 2.002 | 1 | 0.821 | 1.02 | 0.98 |
| Sb4–O3 | 2.003 | 1 | 0.816 | 1.02 | 0.98 |
| Sb4–O31 | 2.003 | 1 | 0.815 | 1.02 | 0.98 |
| Sb6–O19 | 2.003 | 1 | 0.819 | 1.02 | 0.98 |
| Sb10–O25 | 2.004 | 1 | 0.814 | 1.02 | 0.98 |
| Sb8–O25 | 2.005 | 1 | 0.812 | 1.02 | 0.98 |
| Sb3–O11 | 2.006 | 1 | 0.812 | 1.02 | 0.98 |
| Sb5–O5 | 2.006 | 1 | 0.815 | 1.02 | 0.98 |
| Sb12–O8 | 2.006 | 1 | 0.816 | 1.02 | 0.98 |
| Sb3–O5 | 2.007 | 1 | 0.815 | 1.02 | 0.98 |
| Sb4–O9 | 2.007 | 1 | 0.808 | 1.02 | 0.98 |
| Sb11–O29 | 2.007 | 1 | 0.811 | 1.02 | 0.98 |
| Sb8–O21 | 2.008 | 1 | 0.812 | 1.02 | 0.98 |
| Sb1–O12 | 2.011 | 1 | 0.807 | 1.03 | 0.99 |
| Sb5–O24 | 2.011 | 1 | 0.807 | 1.03 | 0.99 |
| Sb3–O4 | 2.012 | 1 | 0.801 | 1.03 | 0.99 |
| Sb7–O16 | 2.013 | 1 | 0.803 | 1.03 | 0.99 |
| Sb12–O33 | 2.017 | 1 | 0.796 | 1.03 | 0.99 |
| Sb1–O23 | 2.018 | 1 | 0.792 | 1.03 | 0.99 |
| Sb2–O3 | 2.021 | 1 | 0.779 | 1.03 | 0.99 |
| Sb8–O7 | 2.022 | 1 | 0.785 | 1.03 | 0.99 |
| Sb3–O6 | 2.023 | 1 | 0.779 | 1.03 | 0.99 |
| Sb5–O35 | 2.023 | 1 | 0.786 | 1.03 | 0.99 |
| Sb6–O14 | 2.023 | 1 | 0.781 | 1.03 | 0.99 |
| Sb1–O34 | 2.025 | 1 | 0.781 | 1.03 | 0.99 |
| Sb6–O13 | 2.029 | 1 | 0.775 | 1.03 | 0.99 |
| Sb8–O32 | 2.030 | 1 | 0.765 | 1.04 | 0.99 |
| Sb12–O1 | 2.041 | 1 | 0.738 | 1.04 | 1.00 |
| Sb4–O26 | 2.043 | 1 | 0.740 | 1.04 | 1.00 |
| Sb9–O22 | 2.046 | 1 | 0.739 | 1.04 | 1.00 |
| Sb7–O22 | 2.063 | 1 | 0.703 | 1.05 | 1.01 |
| Sb9–O36 | 2.065 | 1 | 0.700 | 1.05 | 1.01 |
| Sb11–O36 | 2.067 | 1 | 0.701 | 1.05 | 1.01 |
| Sb2–O1 | 2.071 | 1 | 0.686 | 1.04 | 1.04 |
| Sb10–O26 | 2.080 | 1 | 0.677 | 1.06 | 1.02 |
| Au1–O22 | 2.021 | 1 | 0.801 | 1.07 | 0.95 |
| Au1–O1 | 2.021 | 1 | 0.804 | 1.07 | 0.95 |
| Au2–O26 | 2.030 | 1 | 0.789 | 1.08 | 0.95 |
| Au2–O36 | 2.038 | 1 | 0.774 | 1.08 | 0.96 |
| Tl1–Au2 | 3.003 | 1 | 0.217 | 1.47 | 1.53 |
| Au1–Au2 | 3.103 | 1 | 0.179 | 1.55 | 1.55 |
| K6–O20 | 2.556 | 1 | 0.168 | 1.30 | 1.25 |
| K2–O32 | 2.560 | 1 | 0.168 | 1.31 | 1.25 |
| K6–O33 | 2.560 | 1 | 0.167 | 1.31 | 1.25 |
| K5–O6 | 2.561 | 1 | 0.167 | 1.31 | 1.25 |
| K8–O4 | 2.561 | 1 | 0.166 | 1.31 | 1.25 |
| K8–O29 | 2.562 | 1 | 0.167 | 1.31 | 1.26 |
| K2–O19 | 2.564 | 1 | 0.165 | 1.31 | 1.26 |
| K3–O21 | 2.564 | 1 | 0.165 | 1.31 | 1.26 |
| K8–O18 | 2.564 | 1 | 0.165 | 1.31 | 1.26 |
| K6–O7 | 2.565 | 1 | 0.165 | 1.31 | 1.26 |
| K1–O5 | 2.576 | 1 | 0.161 | 1.31 | 1.26 |
| K5–O28 | 2.577 | 1 | 0.160 | 1.31 | 1.26 |
| K7–O12 | 2.579 | 1 | 0.155 | 1.32 | 1.26 |
| K1–O16 | 2.580 | 1 | 0.160 | 1.32 | 1.26 |
| K2–O9 | 2.588 | 1 | 0.157 | 1.32 | 1.27 |
| K5–O17 | 2.590 | 1 | 0.154 | 1.32 | 1.27 |
| K3–O31 | 2.592 | 1 | 0.154 | 1.32 | 1.27 |
| K1–O30 | 2.602 | 1 | 0.151 | 1.33 | 1.27 |
| K3–O8 | 2.610 | 1 | 0.148 | 1.33 | 1.28 |
| K7–O3 | 2.648 | 1 | 0.142 | 1.35 | 1.30 |
| K4–O11 | 2.649 | 1 | 0.131 | 1.35 | 1.30 |
| K4–O34 | 2.653 | 1 | 0.132 | 1.35 | 1.30 |
| K4–O24 | 2.725 | 1 | 0.111 | 1.39 | 1.34 |
| K7–O34 | 2.734 | 1 | 0.118 | 1.39 | 1.34 |
| K7–O2 | 2.751 | 1 | 0.104 | 1.40 | 1.35 |
| K2–O6 | 2.765 | 1 | 0.107 | 1.41 | 1.35 |
| K4–O15 | 2.778 | 1 | 0.100 | 1.42 | 1.36 |
| K6–O29 | 2.790 | 1 | 0.101 | 1.42 | 1.37 |
| K8–O9 | 2.807 | 1 | 0.098 | 1.43 | 1.38 |
| K3–O16 | 2.812 | 1 | 0.096 | 1.43 | 1.38 |
| K1–O7 | 2.826 | 1 | 0.093 | 1.44 | 1.38 |
| K1–O32 | 2.834 | 1 | 0.092 | 1.45 | 1.39 |
| K6–O28 | 2.840 | 1 | 0.092 | 1.45 | 1.39 |
| K5–O33 | 2.844 | 1 | 0.090 | 1.45 | 1.39 |
| K2–O5 | 2.846 | 1 | 0.090 | 1.45 | 1.39 |
| K1–O21 | 2.852 | 1 | 0.089 | 1.45 | 1.40 |
| K8–O20 | 2.862 | 1 | 0.087 | 1.46 | 1.40 |
| K8–O31 | 2.867 | 1 | 0.086 | 1.46 | 1.40 |
| K2–O4 | 2.869 | 1 | 0.085 | 1.46 | 1.41 |
| K3–O18 | 2.869 | 1 | 0.086 | 1.46 | 1.41 |
| K5–O8 | 2.873 | 1 | 0.085 | 1.47 | 1.41 |
| K5–O19 | 2.893 | 1 | 0.081 | 1.48 | 1.42 |
| K7–O35 | 2.903 | 1 | 0.074 | 1.48 | 1.42 |
| K6–O30 | 2.909 | 1 | 0.078 | 1.48 | 1.43 |
| K4–O13 | 2.943 | 1 | 0.071 | 1.50 | 1.44 |
| K3–O17 | 2.987 | 1 | 0.067 | 1.49 | 1.49 |
| K7–O13 | 3.005 | 1 | 0.059 | 1.53 | 1.47 |
| K4–O14 | 3.057 | 1 | 0.056 | 1.53 | 1.53 |
| K4–Tl2 | 3.384 | 1 | 0.056 | 1.56 | 1.83 |
| K7–Tl1 | 3.483 | 1 | 0.048 | 1.60 | 1.88 |
| K7–Tl2 | 3.544 | 1 | 0.042 | 1.63 | 1.91 |
| K4–Au2 | 3.418 | 1 | 0.054 | 1.57 | 1.85 |
| K7–Au1 | 3.427 | 1 | 0.056 | 1.54 | 1.88 |
| K7–Au2 | 3.816 | 1 | 0.028 | 1.72 | 2.10 |
| K1–K6 | 3.207 | 1 | 0.040 | 1.60 | 1.60 |
| K2–K8 | 3.221 | 1 | 0.039 | 1.61 | 1.61 |
| K5–K6 | 3.228 | 1 | 0.038 | 1.61 | 1.61 |
| K3–K5 | 3.230 | 1 | 0.037 | 1.61 | 1.61 |
| K6–K8 | 3.230 | 1 | 0.038 | 1.61 | 1.61 |
| K3–K8 | 3.241 | 1 | 0.037 | 1.62 | 1.62 |
| K1–K2 | 3.248 | 1 | 0.036 | 1.62 | 1.62 |
| K2–K5 | 3.269 | 1 | 0.035 | 1.63 | 1.63 |
| K1–K3 | 3.274 | 1 | 0.034 | 1.64 | 1.64 |

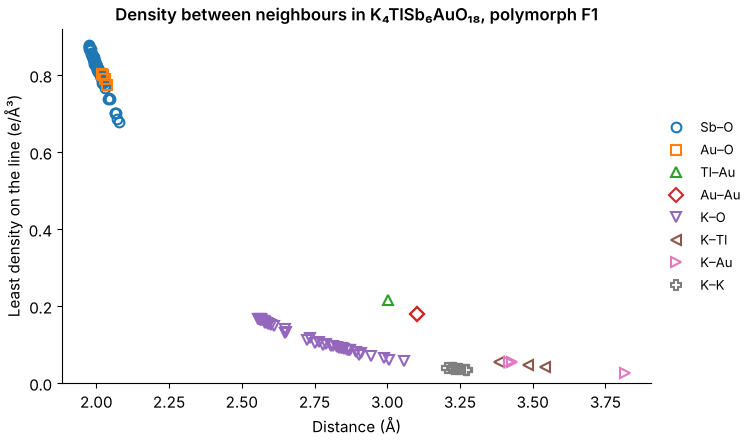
Ordering F1-14 (P1). The least electron density on the straight line between each pair of neighbours, against their distance.

This is the density in e/Å³ along the densest contact of each pair of elements, against the share of the way from the first atom to the second.

| Share | Sb–O, 1.97 Å | Au–O, 2.02 Å | Tl–Au, 3.00 Å | Au–Au, 3.10 Å | K–O, 2.56 Å | K–Tl, 3.38 Å | K–Au, 3.43 Å | K–K, 3.21 Å |
| --- | --- | --- | --- | --- | --- | --- | --- | --- |
| 0.15 | 37.4 | 77.9 | 18.2 | 15.2 | 5.31 | 3.75 | 3.7 | 4.02 |
| 0.20 | 24.6 | 23.9 | 7.38 | 6.22 | 3.69 | 2.1 | 2.03 | 2.45 |
| 0.25 | 13.2 | 11.9 | 2.9 | 2.58 | 2.42 | 0.955 | 0.901 | 1.2 |
| 0.30 | 6.18 | 6.3 | 1.24 | 1.15 | 1.37 | 0.402 | 0.372 | 0.535 |
| 0.35 | 2.9 | 3.29 | 0.603 | 0.563 | 0.725 | 0.17 | 0.156 | 0.231 |
| 0.40 | 1.54 | 1.79 | 0.344 | 0.314 | 0.383 | 0.0819 | 0.0765 | 0.103 |
| 0.45 | 1.02 | 1.1 | 0.239 | 0.209 | 0.222 | 0.0563 | 0.0561 | 0.0529 |
| 0.50 | 0.883 | 0.84 | 0.218 | 0.179 | 0.169 | 0.0635 | 0.0667 | 0.0398 |
| 0.55 | 0.934 | 0.818 | 0.262 | 0.208 | 0.19 | 0.0987 | 0.106 | 0.0529 |
| 0.60 | 1.15 | 0.98 | 0.389 | 0.313 | 0.283 | 0.176 | 0.188 | 0.103 |
| 0.65 | 1.54 | 1.34 | 0.685 | 0.563 | 0.478 | 0.34 | 0.356 | 0.231 |
| 0.70 | 2.17 | 1.96 | 1.36 | 1.15 | 0.866 | 0.713 | 0.741 | 0.534 |
| 0.75 | 3.13 | 2.94 | 2.98 | 2.6 | 1.61 | 1.69 | 1.7 | 1.2 |
| 0.80 | 4.48 | 4.35 | 6.96 | 6.26 | 2.94 | 4.58 | 4.3 | 2.45 |
| 0.85 | 6.18 | 6.14 | 16.7 | 15.3 | 5.11 | 12.9 | 11.4 | 4.02 |

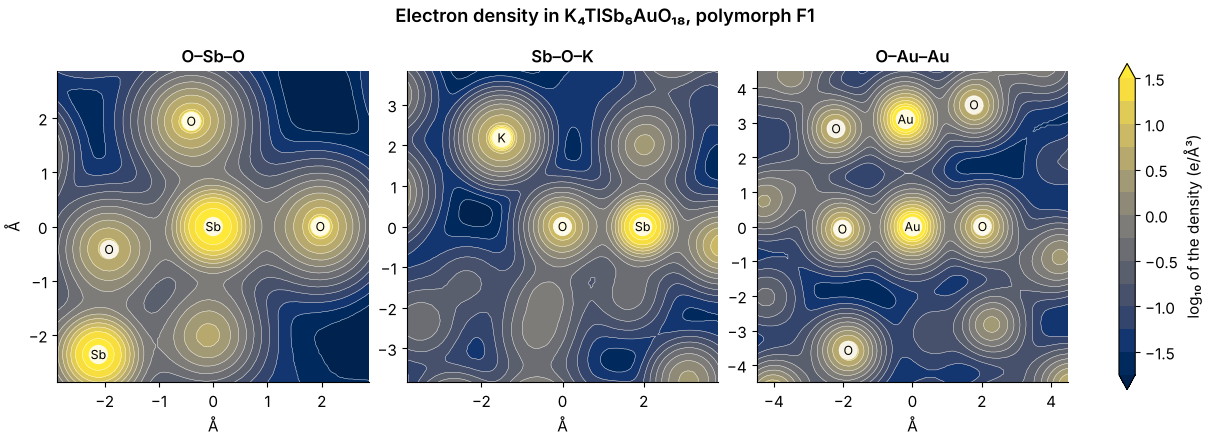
Ordering F1-14 (P1). The density of all electrons in planes through O–Sb–O, Sb–O–K and O–Au–Au, with contours a quarter of a decade apart. Atoms within 0.35 Å of a plane are labelled.

The electron localisation function, ELF, is near 1 where electrons pair, 0.5 in a uniform gas, and near 0 between closed shells. It was found from the smooth valence orbitals on a grid of 56×56×80 points, so it is only qualitative near a nucleus, and means nothing inside the cores. These are its values along the same lines.

| Share | Sb–O | Au–O | Tl–Au | Au–Au | K–O | K–Tl | K–Au | K–K |
| --- | --- | --- | --- | --- | --- | --- | --- | --- |
| 0.25 | 0.05 | 0.59 | 0.22 | 0.51 | 0.87 | 0.85 | 0.84 | 0.87 |
| 0.30 | 0.13 | 0.52 | 0.35 | 0.43 | 0.85 | 0.71 | 0.69 | 0.79 |
| 0.35 | 0.22 | 0.40 | 0.37 | 0.35 | 0.75 | 0.35 | 0.30 | 0.59 |
| 0.40 | 0.29 | 0.27 | 0.28 | 0.27 | 0.42 | 0.06 | 0.05 | 0.20 |
| 0.45 | 0.34 | 0.18 | 0.18 | 0.17 | 0.12 | 0.02 | 0.02 | 0.03 |
| 0.50 | 0.40 | 0.16 | 0.17 | 0.12 | 0.04 | 0.06 | 0.07 | 0.01 |
| 0.55 | 0.53 | 0.31 | 0.23 | 0.17 | 0.11 | 0.23 | 0.24 | 0.02 |
| 0.60 | 0.69 | 0.56 | 0.32 | 0.27 | 0.39 | 0.38 | 0.37 | 0.20 |
| 0.65 | 0.79 | 0.76 | 0.39 | 0.36 | 0.72 | 0.43 | 0.40 | 0.59 |
| 0.70 | 0.81 | 0.84 | 0.45 | 0.44 | 0.85 | 0.44 | 0.43 | 0.79 |
| 0.75 | 0.78 | 0.82 | 0.53 | 0.52 | 0.88 | 0.33 | 0.49 | 0.86 |

| Pair | Mean ELF where the density is least |
| --- | --- |
| Sb–O | 0.40 |
| Au–O | 0.23 |
| Tl–Au | 0.17 |
| Au–Au | 0.12 |
| K–O | 0.03 |
| K–Tl | 0.02 |
| K–Au | 0.02 |
| K–K | 0.01 |

Its maxima above 0.6 that lie over 0.45 Å from every nucleus mark bonding pairs, lone pairs, or the closed outer shell of an anion or a cation. One this close to a heavy atom can lie inside its core. In a void with almost no density the function is unreliable. Those over 0.5 Å beyond the nearest atom's covalent radius aren't listed. This is the highest beside each site.

| Nearest site | ELF | Fractional position | Distance (Å) | Next nearest | Its distance (Å) |
| --- | --- | --- | --- | --- | --- |
| O1 | 0.89 | 0.161 0.911 0.825 | 0.61 | Au1 | 2.19 |
| O22 | 0.89 | 0.982 0.893 0.162 | 0.55 | Au1 | 2.11 |
| O26 | 0.89 | 0.446 0.893 0.812 | 0.59 | Sb10 | 2.13 |
| O36 | 0.89 | 0.375 0.839 0.162 | 0.63 | Au2 | 2.12 |
| O15 | 0.89 | 0.143 0.196 0.862 | 0.60 | Sb8 | 2.36 |
| O12 | 0.89 | 0.696 0.179 0.162 | 0.60 | Sb1 | 2.29 |
| O35 | 0.89 | 0.714 0.893 0.150 | 0.59 | Sb11 | 2.34 |
| O7 | 0.88 | 0.125 0.089 0.638 | 0.62 | K6 | 1.99 |
| O19 | 0.88 | 0.446 0.429 0.638 | 0.58 | K2 | 2.02 |
| O13 | 0.88 | 0.482 0.232 0.862 | 0.63 | Sb4 | 2.36 |
| O11 | 0.88 | 0.036 0.232 0.150 | 0.57 | K4 | 2.13 |
| O20 | 0.88 | 0.411 0.089 0.638 | 0.61 | K6 | 1.99 |
| O16 | 0.88 | 0.161 0.429 0.375 | 0.60 | K1 | 1.98 |
| O24 | 0.88 | 0.036 0.500 0.162 | 0.61 | K4 | 2.25 |
| O9 | 0.88 | 0.750 0.125 0.625 | 0.58 | K2 | 2.01 |
| O34 | 0.88 | 0.321 0.232 0.150 | 0.62 | K4 | 2.08 |
| O5 | 0.88 | 0.875 0.429 0.362 | 0.62 | K1 | 2.00 |
| O33 | 0.88 | 0.411 0.804 0.638 | 0.62 | K6 | 1.99 |
| O2 | 0.88 | 0.857 0.179 0.875 | 0.60 | Sb2 | 2.24 |
| O32 | 0.88 | 0.750 0.429 0.625 | 0.60 | K2 | 1.96 |
| O18 | 0.88 | 0.839 0.804 0.350 | 0.59 | K8 | 2.08 |
| O27 | 0.88 | 0.482 0.518 0.850 | 0.60 | Sb12 | 2.30 |
| O29 | 0.88 | 0.536 0.089 0.362 | 0.59 | K8 | 2.02 |
| O21 | 0.88 | 0.071 0.464 0.638 | 0.59 | K3 | 2.01 |
| O6 | 0.88 | 0.500 0.464 0.362 | 0.58 | K5 | 2.02 |
| O30 | 0.88 | 0.179 0.125 0.350 | 0.58 | K1 | 2.09 |
| O14 | 0.88 | 0.196 0.518 0.875 | 0.58 | Sb12 | 2.24 |
| O17 | 0.88 | 0.214 0.750 0.338 | 0.62 | K5 | 2.14 |
| O28 | 0.88 | 0.500 0.750 0.362 | 0.62 | K5 | 1.99 |
| O3 | 0.88 | 0.768 0.946 0.875 | 0.59 | K7 | 2.08 |
| K6 | 0.88 | 0.321 0.000 0.588 | 0.65 | O7 | 2.20 |
| O4 | 0.88 | 0.839 0.089 0.375 | 0.59 | K8 | 1.97 |
| K2 | 0.88 | 0.661 0.321 0.588 | 0.65 | O9 | 2.23 |
| O8 | 0.88 | 0.071 0.768 0.638 | 0.60 | K3 | 2.04 |
| K3 | 0.88 | 0.982 0.607 0.525 | 0.69 | O21 | 2.39 |
| K8 | 0.88 | 0.696 0.000 0.412 | 0.65 | O29 | 2.13 |
| O23 | 0.88 | 0.339 0.500 0.125 | 0.60 | Sb1 | 2.28 |
| O10 | 0.88 | 0.643 0.571 0.162 | 0.60 | Sb5 | 2.27 |
| K1 | 0.88 | 0.054 0.339 0.412 | 0.65 | O16 | 2.16 |
| K5 | 0.88 | 0.446 0.625 0.462 | 0.70 | O28 | 2.35 |
| O25 | 0.88 | 0.768 0.536 0.875 | 0.59 | Sb8 | 2.32 |
| O31 | 0.88 | 0.679 0.821 0.612 | 0.58 | Sb4 | 2.26 |
| K4 | 0.88 | 0.179 0.339 0.075 | 0.66 | O24 | 2.23 |
| K7 | 0.88 | 0.750 0.071 0.000 | 0.68 | O2 | 2.53 |
| Au1 | 0.65 | 0.036 0.893 0.025 | 0.51 | O22 | 1.73 |
| Au2 | 0.65 | 0.393 0.929 0.962 | 0.52 | O26 | 1.71 |

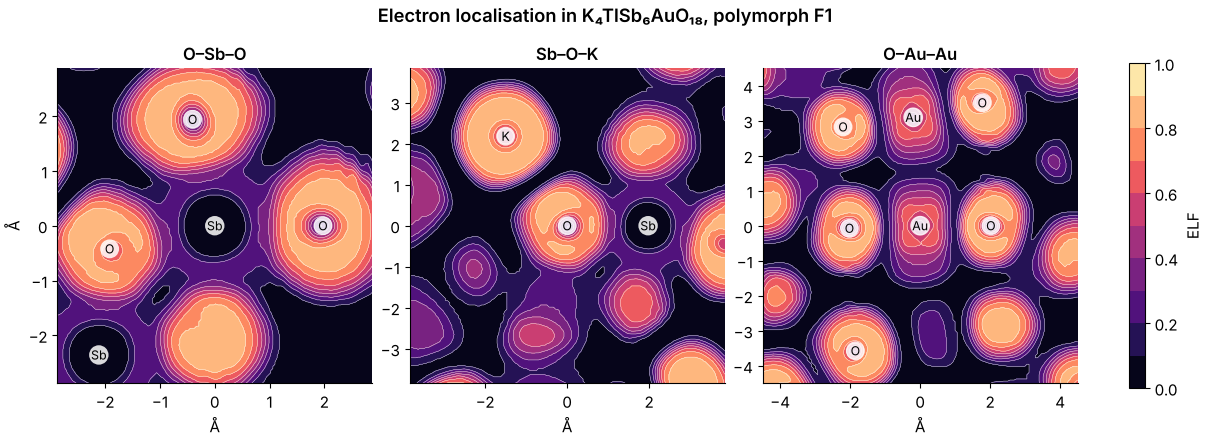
Ordering F1-14 (P1). The electron localisation function of the valence electrons in planes through O–Sb–O, Sb–O–K and O–Au–Au. Atoms within 0.35 Å of a plane are labelled, and values inside their cores mean nothing. Any specks or ragged edges where the density is low are numerical noise.

VASP averages an electron's electrostatic energy in the smooth density over a small sphere round each nucleus. Between atoms of one element, a lower energy tends to bind the core electrons more tightly. It isn't a core level, which also feels exchange and correlation, and the true shape of the atom's own shells inside its sphere. So calculated core levels can split by more or less. These are VASP's values in eV, with the atoms in order of atomic number.

```
 average (electrostatic) potential at core
       1-120.8340       2-119.8579       3-120.2486       4-119.9315       5-119.7946
       6-119.8233       7-119.9411       8-120.1179       9-120.0027      10-119.9023
      11-119.8832      12-119.8567      13-119.8681      14-120.0008      15-119.7025
      16-119.9188      17-120.1230      18-119.9065      19-119.9072      20-119.9594
      21-119.7563      22-120.8640      23-120.0008      24-119.8868      25-120.0461
      26-120.8224      27-119.9464      28-119.9225      29-119.9444      30-120.1294
      31-120.1502      32-119.8661      33-119.9600      34-119.9116      35-119.8736
      36-120.8724      37 -81.4027      38 -81.3313      39 -81.5487      40 -81.0866
      41 -81.4721      42 -81.4116      43 -81.1979      44 -81.4133      45 -89.0870
      46 -89.2583      47 -89.0159      48 -89.2479      49 -89.0308      50 -89.0257
      51 -89.1642      52 -89.0166      53 -89.3284      54 -89.2134      55 -89.1724
      56 -89.1800      57 -94.8451      58 -95.1629      59 -53.7955      60 -53.9002
```

| Site | Energy at the core (eV) | Below the element's mean (eV) | Madelung potential of the Bader charges (V) | Of the nominal charges (V) |
| --- | --- | --- | --- | --- |
| K1 | -81.403 | +0.04 | -9.60 | -13.87 |
| K2 | -81.331 | -0.03 | -9.62 | -13.87 |
| K3 | -81.549 | +0.19 | -9.51 | -13.82 |
| K4 | -81.087 | -0.27 | -9.54 | -12.75 |
| K5 | -81.472 | +0.11 | -9.60 | -13.96 |
| K6 | -81.412 | +0.05 | -9.73 | -14.17 |
| K7 | -81.198 | -0.16 | -9.00 | -12.01 |
| K8 | -81.413 | +0.06 | -9.63 | -13.97 |
| Tl1 | -53.795 | -0.05 | -8.83 | -12.03 |
| Tl2 | -53.900 | +0.05 | -8.57 | -11.95 |
| Sb1 | -89.087 | -0.06 | -29.56 | -47.93 |
| Sb2 | -89.258 | +0.11 | -29.61 | -48.21 |
| Sb3 | -89.016 | -0.13 | -29.47 | -47.88 |
| Sb4 | -89.248 | +0.10 | -29.47 | -48.06 |
| Sb5 | -89.031 | -0.11 | -29.46 | -47.77 |
| Sb6 | -89.026 | -0.12 | -29.57 | -47.98 |
| Sb7 | -89.164 | +0.02 | -29.55 | -48.17 |
| Sb8 | -89.017 | -0.13 | -29.52 | -47.95 |
| Sb9 | -89.328 | +0.18 | -29.71 | -48.48 |
| Sb10 | -89.213 | +0.07 | -29.65 | -48.29 |
| Sb11 | -89.172 | +0.03 | -29.30 | -47.82 |
| Sb12 | -89.180 | +0.03 | -29.61 | -48.24 |
| Au1 | -94.845 | -0.16 | -7.66 | -13.60 |
| Au2 | -95.163 | +0.16 | -6.98 | -12.96 |
| O1 | -120.834 | +0.79 | +14.43 | +26.01 |
| O2 | -119.858 | -0.18 | +15.82 | +26.53 |
| O3 | -120.249 | +0.21 | +16.51 | +26.99 |
| O4 | -119.931 | -0.11 | +16.28 | +25.83 |
| O5 | -119.795 | -0.25 | +16.25 | +25.85 |
| O6 | -119.823 | -0.22 | +16.26 | +25.82 |
| O7 | -119.941 | -0.10 | +16.21 | +25.83 |
| O8 | -120.118 | +0.08 | +16.18 | +25.71 |
| O9 | -120.003 | -0.04 | +16.38 | +25.95 |
| O10 | -119.902 | -0.14 | +16.14 | +26.80 |
| O11 | -119.883 | -0.16 | +15.86 | +26.57 |
| O12 | -119.857 | -0.19 | +16.20 | +26.74 |
| O13 | -119.868 | -0.17 | +15.87 | +26.40 |
| O14 | -120.001 | -0.04 | +15.89 | +26.35 |
| O15 | -119.703 | -0.34 | +15.55 | +26.25 |
| O16 | -119.919 | -0.12 | +16.31 | +25.84 |
| O17 | -120.123 | +0.08 | +16.13 | +25.68 |
| O18 | -119.906 | -0.14 | +16.30 | +25.91 |
| O19 | -119.907 | -0.14 | +16.22 | +25.91 |
| O20 | -119.959 | -0.08 | +16.23 | +25.92 |
| O21 | -119.756 | -0.29 | +16.09 | +25.63 |
| O22 | -120.864 | +0.82 | +14.51 | +26.09 |
| O23 | -120.001 | -0.04 | +15.91 | +26.57 |
| O24 | -119.887 | -0.16 | +16.26 | +26.92 |
| O25 | -120.046 | 0.00 | +16.13 | +26.67 |
| O26 | -120.822 | +0.78 | +14.48 | +26.08 |
| O27 | -119.946 | -0.10 | +15.84 | +26.87 |
| O28 | -119.922 | -0.12 | +16.25 | +25.90 |
| O29 | -119.944 | -0.10 | +16.43 | +26.07 |
| O30 | -120.129 | +0.09 | +16.33 | +25.98 |
| O31 | -120.150 | +0.11 | +16.20 | +25.78 |
| O32 | -119.866 | -0.18 | +16.26 | +25.80 |
| O33 | -119.960 | -0.08 | +16.15 | +25.58 |
| O34 | -119.912 | -0.13 | +16.49 | +26.88 |
| O35 | -119.874 | -0.17 | +16.19 | +27.08 |
| O36 | -120.872 | +0.83 | +14.60 | +26.14 |

The Madelung potentials are Ewald sums over point charges at the other nuclei. A higher one binds electrons more tightly, but it leaves out the atom's own charge and the shapes of its neighbours, so it need not follow small shifts. Their energy, E = ½ Σ qV, is -15.56 eV per atom with the Bader charges and -41.07 with the nominal ones.

### Ordering F1-3 (P1)

The cell has 60 atoms, and these vectors in Å, which fix the axes x, y and z and all fractional coordinates: a₁ = (9.2831, 0.0001, -0.0036); a₂ = (4.6405, 8.0780, 0.0024); a₃ = (2.8282, 0.1364, 12.3982). The density is that of r²SCAN+rVV10 in VASP at 600 eV, on a 2×2×2 mesh of k-points, and is tabulated on a grid of 144×144×192 points.

```
       N       E                     dE             d eps       ncg     rms          rms(c)
DAV:   1    -0.882118002954E+03   -0.88212E+03   -0.41836E+01 10160   0.727E+01    0.152E+01
DAV:   2    -0.877857773502E+03    0.42602E+01   -0.12945E+01  9800   0.608E+01    0.478E+00
DAV:   3    -0.878030046506E+03   -0.17227E+00   -0.57388E+00 10368   0.151E+01    0.415E+00
DAV:   4    -0.878062383271E+03   -0.32337E-01   -0.73931E-01 10184   0.102E+01    0.332E+00
DAV:   5    -0.878070715093E+03   -0.83318E-02   -0.83056E-02 10368   0.191E+00    0.289E+00
DAV:   6    -0.878073435992E+03   -0.27209E-02   -0.66513E-02 10160   0.367E+00    0.838E-01
DAV:   7    -0.878070858119E+03    0.25779E-02   -0.23642E-02 10256   0.206E+00    0.315E-01
DAV:   8    -0.878071307634E+03   -0.44951E-03   -0.54663E-03 10344   0.482E-01    0.247E-01
DAV:   9    -0.878071418023E+03   -0.11039E-03   -0.90171E-04  8712   0.251E-01    0.157E-01
DAV:  10    -0.878071509046E+03   -0.91023E-04   -0.31292E-04  6688   0.246E-01    0.684E-02
DAV:  11    -0.878071458323E+03    0.50723E-04   -0.20711E-04  6408   0.200E-01    0.416E-02
DAV:  12    -0.878071455562E+03    0.27615E-05   -0.99221E-05  5064   0.104E-01
   1 F= -.87807146E+03 E0= -.87807146E+03  d E =-.155890E-31
```

This is critic2's table, with the atoms in order of atomic number. Volumes are in bohr³, each of 0.14818 Å³. The last column has the valence electrons in each basin, and the columns cp, ncp and mult, which label the sites, aren't used. Nor are Pop and Lap, the sums of the whole density and its Laplacian, which the cusps spoil.

```
* Integrated atomic properties
# Integrable properties 1 to 4
# Id   cp   ncp   Name  Z   mult     Volume            Pop             Lap          electrons
  1    1    1      O    8   --   8.99405836E+01  9.14494802E+00 -2.91028918E-03  7.16745268E+00
  2    2    2      O    8   --   1.18758902E+02  9.25950362E+00 -4.89268028E-01  7.24752035E+00
  3    3    3      O    8   --   9.32594426E+01  9.25448433E+00  5.30882162E-01  7.26460088E+00
  4    4    4      O    8   --   1.06929720E+02  9.25210414E+00  6.38768508E-01  7.27946332E+00
  5    5    5      O    8   --   1.07674115E+02  9.42004218E+00 -5.93098295E-01  7.28426117E+00
  6    6    6      O    8   --   1.05618097E+02  9.26545743E+00 -2.90478490E-01  7.28552295E+00
  7    7    7      O    8   --   1.06257776E+02  9.31631072E+00 -3.22700391E-01  7.27882884E+00
  8    8    8      O    8   --   1.05716738E+02  9.25031605E+00 -3.55380872E-01  7.27527689E+00
  9    9    9      O    8   --   1.07002660E+02  9.26602905E+00  1.94527194E-01  7.28810799E+00
  10   10   10     O    8   --   1.09303606E+02  9.26302271E+00 -1.67913460E-02  7.25857794E+00
  11   11   11     O    8   --   1.06508590E+02  9.23492058E+00  4.49939001E-02  7.23725633E+00
  12   12   12     O    8   --   1.07648959E+02  9.25935346E+00 -4.92941094E-01  7.26928525E+00
  13   13   13     O    8   --   1.11779626E+02  9.23634981E+00 -4.44900050E-01  7.24388952E+00
  14   14   14     O    8   --   1.01070641E+02  9.23235967E+00  1.76028915E-02  7.24669750E+00
  15   15   15     O    8   --   1.12682223E+02  9.29341936E+00 -3.11645333E-02  7.23226340E+00
  16   16   16     O    8   --   1.06023630E+02  9.26283088E+00  2.30370907E-01  7.28572090E+00
  17   17   17     O    8   --   1.07118279E+02  9.26653046E+00  6.73604827E-01  7.26696855E+00
  18   18   18     O    8   --   1.07362417E+02  9.24993674E+00 -3.07454144E-01  7.27882047E+00
  19   19   19     O    8   --   1.06221362E+02  9.30598492E+00  1.63608662E-01  7.28004126E+00
  20   20   20     O    8   --   1.06260829E+02  9.26214471E+00  2.03030251E-01  7.28126587E+00
  21   21   21     O    8   --   1.06364938E+02  9.30702421E+00 -2.02408099E-01  7.28663162E+00
  22   22   22     O    8   --   9.16489396E+01  9.18421702E+00  9.52362400E-01  7.16654085E+00
  23   23   23     O    8   --   1.13987798E+02  9.23912709E+00  8.22131801E-02  7.25153021E+00
  24   24   24     O    8   --   9.81004285E+01  9.24992732E+00  7.72907773E-01  7.24575462E+00
  25   25   25     O    8   --   9.92643907E+01  9.30699936E+00 -3.43733179E-01  7.26374514E+00
  26   26   26     O    8   --   8.97823657E+01  9.15446607E+00 -6.30552238E-01  7.16842382E+00
  27   27   27     O    8   --   1.11448019E+02  9.27411705E+00  2.41560804E+00  7.24171896E+00
  28   28   28     O    8   --   1.06982368E+02  9.32030376E+00 -1.78479378E-01  7.27666810E+00
  29   29   29     O    8   --   1.06427842E+02  9.28980640E+00 -4.53293260E-01  7.28681108E+00
  30   30   30     O    8   --   1.06081638E+02  9.35922842E+00 -3.27122733E-01  7.27209065E+00
  31   31   31     O    8   --   1.05341119E+02  9.27076146E+00  8.22562761E-04  7.26757234E+00
  32   32   32     O    8   --   1.06872706E+02  9.36174810E+00  2.89080038E-02  7.28430045E+00
  33   33   33     O    8   --   1.06965601E+02  9.33998442E+00 -2.89475276E-01  7.27877491E+00
  34   34   34     O    8   --   9.63770081E+01  9.24000311E+00 -6.87793845E-01  7.26592258E+00
  35   35   35     O    8   --   1.04522554E+02  9.24144447E+00 -8.09755050E-01  7.24662968E+00
  36   36   36     O    8   --   9.07458479E+01  9.16065721E+00 -1.43810571E+00  7.16989847E+00
  37   37   37     K    19  --   1.34224971E+02  1.80082172E+01 -1.88002269E+00  8.13253977E+00
  38   38   38     K    19  --   1.24911999E+02  1.79161159E+01  1.29273725E+00  8.13707975E+00
  39   39   39     K    19  --   1.24006284E+02  1.80792564E+01  1.32803280E-01  8.13934416E+00
  40   40   40     K    19  --   1.26262237E+02  1.75563725E+01  5.44745213E-01  8.13526107E+00
  41   41   41     K    19  --   1.24982526E+02  1.77878274E+01  6.53849427E-01  8.13659949E+00
  42   42   42     K    19  --   1.23776577E+02  1.84018240E+01 -5.03722264E-01  8.13881041E+00
  43   43   43     K    19  --   1.28323901E+02  1.77873620E+01 -3.20310924E+00  8.14009147E+00
  44   44   44     K    19  --   1.24012436E+02  1.80378935E+01 -1.18250747E-01  8.13927155E+00
  45   45   45     Sb   51  --   6.42588690E+01  4.65590845E+01 -2.19442307E-02  1.20155621E+01
  46   46   46     Sb   51  --   6.42847105E+01  4.84359207E+01 -6.40267131E-01  1.20107741E+01
  47   47   47     Sb   51  --   6.38528603E+01  4.71716525E+01  2.04614905E-02  1.20172198E+01
  48   48   48     Sb   51  --   6.34066427E+01  4.66389127E+01 -2.31258794E-01  1.20167540E+01
  49   49   49     Sb   51  --   6.37908580E+01  4.63521376E+01  1.83592281E-01  1.20108904E+01
  50   50   50     Sb   51  --   6.39537487E+01  4.64520350E+01  1.45873112E-02  1.20156501E+01
  51   51   51     Sb   51  --   6.37288991E+01  4.63264091E+01  2.62362592E-02  1.20108928E+01
  52   52   52     Sb   51  --   6.44041154E+01  4.61494123E+01 -1.38443732E-01  1.20220914E+01
  53   53   53     Sb   51  --   6.43331207E+01  4.66164492E+01  9.79555595E-02  1.20039884E+01
  54   54   54     Sb   51  --   6.42124555E+01  4.67386227E+01  8.04112110E-02  1.20108189E+01
  55   55   55     Sb   51  --   6.36294007E+01  4.86740795E+01  7.52415483E-01  1.20210725E+01
  56   56   56     Sb   51  --   6.34362322E+01  4.63859705E+01 -1.90269834E-01  1.20100516E+01
  57   57   57     Au   79  --   1.91529929E+02  7.59180445E+01 -3.56773139E+00  1.85452759E+01
  58   58   58     Au   79  --   1.75267584E+02  7.57805557E+01  1.25763878E+01  1.85695145E+01
  59   59   59     Tl   81  --   1.76972690E+02  7.46567352E+01 -2.98351926E+00  1.42101797E+01
  60   60   60     Tl   81  --   1.88998377E+02  7.58915536E+01 -1.14004820E+00  1.41854319E+01
------------------------------------------------------------------------------------------------
  Sum                            6.27461318E+03  1.34191831E+03 -3.63939989E-11  5.36000001E+02
```

critic2 took 23.0 s, reading the grids included, with 16 threads (AMD EPYC).

The basins hold 536.000 of the cell's 536 valence electrons, and fill 929.80 of its 929.80 Å³. An atom's charge is the valence count that the calculation gives it, less the electrons N in its basin. Its radius is that of a sphere of the basin's volume.

| Site | Atoms | Fractional position | Valence | N | Charge (e) | Volume (Å³) | Radius (Å) |
| --- | --- | --- | --- | --- | --- | --- | --- |
| K1 | 1 | 0.923 0.497 0.989 | 9 | 8.133 | +0.867 | 19.89 | 1.68 |
| K2 | 1 | 0.640 0.322 0.537 | 9 | 8.137 | +0.863 | 18.51 | 1.64 |
| K3 | 1 | 0.993 0.330 0.464 | 9 | 8.139 | +0.861 | 18.38 | 1.64 |
| K4 | 1 | 0.330 0.663 0.461 | 9 | 8.135 | +0.865 | 18.71 | 1.65 |
| K5 | 1 | 0.975 0.664 0.538 | 9 | 8.137 | +0.863 | 18.52 | 1.64 |
| K6 | 1 | 0.663 0.992 0.463 | 9 | 8.139 | +0.861 | 18.34 | 1.64 |
| K7 | 1 | 0.237 0.101 0.993 | 9 | 8.140 | +0.860 | 19.02 | 1.66 |
| K8 | 1 | 0.303 0.995 0.538 | 9 | 8.139 | +0.861 | 18.38 | 1.64 |
| Tl1 | 1 | 0.450 0.672 0.039 | 15 | 14.210 | +0.790 | 26.22 | 1.84 |
| Tl2 | 1 | 0.520 0.301 0.966 | 15 | 14.185 | +0.815 | 28.01 | 1.88 |
| Sb1 | 1 | 0.243 0.327 0.736 | 15 | 12.016 | +2.984 | 9.52 | 1.31 |
| Sb2 | 1 | 0.053 0.002 0.260 | 15 | 12.011 | +2.989 | 9.53 | 1.32 |
| Sb3 | 1 | 0.907 0.328 0.746 | 15 | 12.017 | +2.983 | 9.46 | 1.31 |
| Sb4 | 1 | 0.388 0.003 0.256 | 15 | 12.017 | +2.983 | 9.40 | 1.31 |
| Sb5 | 1 | 0.577 0.658 0.743 | 15 | 12.011 | +2.989 | 9.45 | 1.31 |
| Sb6 | 1 | 0.391 0.330 0.259 | 15 | 12.016 | +2.984 | 9.48 | 1.31 |
| Sb7 | 1 | 0.246 0.653 0.748 | 15 | 12.011 | +2.989 | 9.44 | 1.31 |
| Sb8 | 1 | 0.724 0.330 0.252 | 15 | 12.022 | +2.978 | 9.54 | 1.32 |
| Sb9 | 1 | 0.910 0.995 0.746 | 15 | 12.004 | +2.996 | 9.53 | 1.32 |
| Sb10 | 1 | 0.726 0.660 0.260 | 15 | 12.011 | +2.989 | 9.52 | 1.31 |
| Sb11 | 1 | 0.571 0.991 0.745 | 15 | 12.021 | +2.979 | 9.43 | 1.31 |
| Sb12 | 1 | 0.059 0.659 0.254 | 15 | 12.010 | +2.990 | 9.40 | 1.31 |
| Au1 | 1 | 0.042 0.869 0.003 | 19 | 18.545 | +0.455 | 28.38 | 1.89 |
| Au2 | 1 | 0.692 0.901 0.004 | 19 | 18.570 | +0.430 | 25.97 | 1.84 |
| O1 | 1 | 0.005 0.872 0.165 | 6 | 7.168 | -1.168 | 13.33 | 1.47 |
| O2 | 1 | 0.959 0.204 0.167 | 6 | 7.247 | -1.247 | 17.60 | 1.61 |
| O3 | 1 | 0.287 0.921 0.170 | 6 | 7.265 | -1.265 | 13.82 | 1.49 |
| O4 | 1 | 0.005 0.127 0.654 | 6 | 7.279 | -1.279 | 15.85 | 1.56 |
| O5 | 1 | 0.736 0.458 0.651 | 6 | 7.284 | -1.284 | 15.96 | 1.56 |
| O6 | 1 | 0.067 0.394 0.648 | 6 | 7.285 | -1.285 | 15.65 | 1.55 |
| O7 | 1 | 0.826 0.130 0.349 | 6 | 7.279 | -1.279 | 15.75 | 1.55 |
| O8 | 1 | 0.093 0.796 0.346 | 6 | 7.275 | -1.275 | 15.67 | 1.55 |
| O9 | 1 | 0.163 0.062 0.352 | 6 | 7.288 | -1.288 | 15.86 | 1.56 |
| O10 | 1 | 0.754 0.531 0.834 | 6 | 7.259 | -1.259 | 16.20 | 1.57 |
| O11 | 1 | 0.805 0.196 0.835 | 6 | 7.237 | -1.237 | 15.78 | 1.56 |
| O12 | 1 | 0.088 0.252 0.832 | 6 | 7.269 | -1.269 | 15.95 | 1.56 |
| O13 | 1 | 0.336 0.206 0.168 | 6 | 7.244 | -1.244 | 16.56 | 1.58 |
| O14 | 1 | 0.291 0.538 0.168 | 6 | 7.247 | -1.247 | 14.98 | 1.53 |
| O15 | 1 | 0.620 0.256 0.167 | 6 | 7.232 | -1.232 | 16.70 | 1.59 |
| O16 | 1 | 0.337 0.464 0.647 | 6 | 7.286 | -1.286 | 15.71 | 1.55 |
| O17 | 1 | 0.069 0.794 0.660 | 6 | 7.267 | -1.267 | 15.87 | 1.56 |
| O18 | 1 | 0.399 0.730 0.654 | 6 | 7.279 | -1.279 | 15.91 | 1.56 |
| O19 | 1 | 0.161 0.463 0.350 | 6 | 7.280 | -1.280 | 15.74 | 1.55 |
| O20 | 1 | 0.431 0.128 0.350 | 6 | 7.281 | -1.281 | 15.75 | 1.55 |
| O21 | 1 | 0.497 0.398 0.349 | 6 | 7.287 | -1.287 | 15.76 | 1.56 |
| O22 | 1 | 0.088 0.863 0.840 | 6 | 7.167 | -1.167 | 13.58 | 1.48 |
| O23 | 1 | 0.143 0.524 0.832 | 6 | 7.252 | -1.252 | 16.89 | 1.59 |
| O24 | 1 | 0.427 0.574 0.833 | 6 | 7.246 | -1.246 | 14.54 | 1.51 |
| O25 | 1 | 0.675 0.540 0.166 | 6 | 7.264 | -1.264 | 14.71 | 1.52 |
| O26 | 1 | 0.624 0.873 0.165 | 6 | 7.168 | -1.168 | 13.30 | 1.47 |
| O27 | 1 | 0.954 0.588 0.167 | 6 | 7.242 | -1.242 | 16.51 | 1.58 |
| O28 | 1 | 0.673 0.793 0.652 | 6 | 7.277 | -1.277 | 15.85 | 1.56 |
| O29 | 1 | 0.407 0.126 0.647 | 6 | 7.287 | -1.287 | 15.77 | 1.56 |
| O30 | 1 | 0.737 0.055 0.657 | 6 | 7.272 | -1.272 | 15.72 | 1.55 |
| O31 | 1 | 0.498 0.800 0.345 | 6 | 7.268 | -1.268 | 15.61 | 1.55 |
| O32 | 1 | 0.762 0.460 0.349 | 6 | 7.284 | -1.284 | 15.84 | 1.56 |
| O33 | 1 | 0.831 0.730 0.349 | 6 | 7.279 | -1.279 | 15.85 | 1.56 |
| O34 | 1 | 0.418 0.196 0.831 | 6 | 7.266 | -1.266 | 14.28 | 1.51 |
| O35 | 1 | 0.468 0.863 0.833 | 6 | 7.247 | -1.247 | 15.49 | 1.55 |
| O36 | 1 | 0.750 0.918 0.841 | 6 | 7.170 | -1.170 | 13.45 | 1.48 |

For an error bar the charges were found again in r²SCAN with lighter settings: 500 eV, a 2×2×1 mesh, a grid of 120×120×150 points and no rVV10.

```
* Integrated atomic properties
# Integrable properties 1 to 4
# Id   cp   ncp   Name  Z   mult     Volume            Pop             Lap          electrons
  1    1    1      O    8   --   8.96990241E+01  9.13752732E+00 -3.44616970E-01  7.16526853E+00
  2    2    2      O    8   --   1.18715748E+02  9.26027185E+00 -1.68307682E+00  7.24718704E+00
  3    3    3      O    8   --   9.31050135E+01  9.19110355E+00  4.88401948E-01  7.26379704E+00
  4    4    4      O    8   --   1.06765688E+02  9.31125792E+00  2.13257488E-01  7.27835657E+00
  5    5    5      O    8   --   1.07505745E+02  9.29392364E+00  1.21977688E+00  7.28308440E+00
  6    6    6      O    8   --   1.05430012E+02  9.30141403E+00  4.51166883E-01  7.28480616E+00
  7    7    7      O    8   --   1.06167278E+02  9.23072413E+00  6.72167085E-02  7.27795358E+00
  8    8    8      O    8   --   1.05484050E+02  9.28080202E+00  2.57187577E+00  7.27412972E+00
  9    9    9      O    8   --   1.06810842E+02  9.28932322E+00  6.17290708E-01  7.28647829E+00
  10   10   10     O    8   --   1.09175920E+02  9.27727602E+00 -8.21017358E-01  7.25766162E+00
  11   11   11     O    8   --   1.06519226E+02  9.19797924E+00 -6.68365059E-01  7.23671189E+00
  12   12   12     O    8   --   1.07494354E+02  9.25159873E+00  1.26182037E+00  7.26805841E+00
  13   13   13     O    8   --   1.11771456E+02  9.26529644E+00  3.11118984E-01  7.24317271E+00
  14   14   14     O    8   --   1.00950661E+02  9.22270417E+00 -3.46083739E-01  7.24614337E+00
  15   15   15     O    8   --   1.12545980E+02  9.28330218E+00 -3.38775035E+00  7.23100699E+00
  16   16   16     O    8   --   1.05891150E+02  9.29256555E+00  1.93905546E-01  7.28447758E+00
  17   17   17     O    8   --   1.07013467E+02  9.27945419E+00  6.14116391E-01  7.26679749E+00
  18   18   18     O    8   --   1.07167039E+02  9.28421317E+00 -6.60025356E-01  7.27769491E+00
  19   19   19     O    8   --   1.06128117E+02  9.20773031E+00 -7.06409890E-02  7.27962980E+00
  20   20   20     O    8   --   1.06037783E+02  9.22063671E+00  3.20020375E-01  7.27992921E+00
  21   21   21     O    8   --   1.06148927E+02  9.23057492E+00  2.33311323E-01  7.28529551E+00
  22   22   22     O    8   --   9.13150723E+01  9.17920479E+00  1.81104063E+00  7.16413452E+00
  23   23   23     O    8   --   1.14058702E+02  9.37312058E+00  1.65021399E-02  7.25161497E+00
  24   24   24     O    8   --   9.79139315E+01  9.38897037E+00  1.14416772E+00  7.24391973E+00
  25   25   25     O    8   --   9.91167452E+01  9.34660308E+00 -4.52669324E-01  7.26275627E+00
  26   26   26     O    8   --   8.96039744E+01  9.17019095E+00 -2.00408875E+00  7.16672147E+00
  27   27   27     O    8   --   1.11500067E+02  9.26699878E+00  4.51261623E+00  7.24168204E+00
  28   28   28     O    8   --   1.06835172E+02  9.35239956E+00  6.03449864E-01  7.27585634E+00
  29   29   29     O    8   --   1.06251417E+02  9.50162075E+00 -6.24961821E-01  7.28580028E+00
  30   30   30     O    8   --   1.05906366E+02  9.20187602E+00  5.53891107E-01  7.27119813E+00
  31   31   31     O    8   --   1.05229148E+02  9.27197908E+00 -1.59266499E-01  7.26717234E+00
  32   32   32     O    8   --   1.06640011E+02  9.22633664E+00 -1.46396029E+00  7.28348093E+00
  33   33   33     O    8   --   1.06755550E+02  9.21046982E+00  2.36869692E-01  7.27798648E+00
  34   34   34     O    8   --   9.62522777E+01  9.19868414E+00 -2.89833508E-02  7.26513144E+00
  35   35   35     O    8   --   1.04457048E+02  9.28472992E+00  4.43643956E-01  7.24553515E+00
  36   36   36     O    8   --   9.05645828E+01  9.36384868E+00 -2.74527845E+00  7.16783260E+00
  37   37   37     K    19  --   1.34101517E+02  1.72644824E+01 -3.40074844E-01  8.13155942E+00
  38   38   38     K    19  --   1.24969194E+02  1.72132466E+01  5.29187010E-01  8.13651531E+00
  39   39   39     K    19  --   1.24087019E+02  1.74723272E+01 -9.98797650E-01  8.13884822E+00
  40   40   40     K    19  --   1.26294508E+02  1.77015966E+01 -4.95924112E-01  8.13447951E+00
  41   41   41     K    19  --   1.25055250E+02  1.76305474E+01 -3.68531897E+00  8.13583979E+00
  42   42   42     K    19  --   1.23866744E+02  1.72798239E+01  7.84041314E-01  8.13840924E+00
  43   43   43     K    19  --   1.28241842E+02  1.80082655E+01 -5.14512456E-01  8.13882191E+00
  44   44   44     K    19  --   1.24123856E+02  1.73477790E+01 -1.57999988E-02  8.13885063E+00
  45   45   45     Sb   51  --   6.47010427E+01  4.52967836E+01 -3.96950492E-01  1.20180257E+01
  46   46   46     Sb   51  --   6.47610447E+01  4.69171875E+01 -3.93072405E-01  1.20154300E+01
  47   47   47     Sb   51  --   6.43086610E+01  4.85563768E+01 -6.88935254E-01  1.20217307E+01
  48   48   48     Sb   51  --   6.37722487E+01  4.53027034E+01 -2.01174736E-01  1.20206217E+01
  49   49   49     Sb   51  --   6.42652443E+01  4.56721110E+01  3.19542564E-01  1.20147737E+01
  50   50   50     Sb   51  --   6.43957790E+01  4.67507866E+01 -1.75651056E-01  1.20195806E+01
  51   51   51     Sb   51  --   6.41236319E+01  4.62133839E+01 -5.23472801E-01  1.20149183E+01
  52   52   52     Sb   51  --   6.48580524E+01  4.67882339E+01  2.37112074E-02  1.20253062E+01
  53   53   53     Sb   51  --   6.47545128E+01  4.68474969E+01 -7.35425086E-01  1.20071054E+01
  54   54   54     Sb   51  --   6.46674354E+01  4.76689539E+01 -5.44916229E-01  1.20140503E+01
  55   55   55     Sb   51  --   6.39622786E+01  4.66267836E+01  8.08380084E-01  1.20251600E+01
  56   56   56     Sb   51  --   6.37924905E+01  6.07688761E+01 -1.58957982E+00  1.20131642E+01
  57   57   57     Au   79  --   1.91542913E+02  7.27650938E+01  1.20048597E+01  1.85459212E+01
  58   58   58     Au   79  --   1.75321283E+02  7.98468613E+01 -1.50928715E+01  1.85706309E+01
  59   59   59     Tl   81  --   1.76960389E+02  7.92166836E+01  5.73833460E+00  1.42083822E+01
  60   60   60     Tl   81  --   1.88758697E+02  7.84696921E+01  3.75974538E+00  1.41834215E+01
------------------------------------------------------------------------------------------------
  Sum                            6.27461318E+03  1.35727279E+03  5.98632255E-12  5.36000010E+02
```

critic2 took 10.2 s, reading the grids included, with 16 threads (AMD EPYC).

Then they were found with those settings in the hybrid HSE06.

```
       N       E                     dE             d eps       ncg     rms          rms(c)
DAV:   1    -0.435505862704E+03   -0.43551E+03   -0.81624E+00  4224   0.184E+01    0.709E+00
DAV:   2    -0.435635636890E+03   -0.12977E+00   -0.10218E+00  4608   0.717E+00    0.532E+00
DAV:   3    -0.435647829827E+03   -0.12193E-01   -0.17467E-01  4128   0.270E+00    0.428E+00
DAV:   4    -0.435650901361E+03   -0.30715E-02   -0.66905E-02  3208   0.175E+00    0.320E+00
DAV:   5    -0.435653062022E+03   -0.21607E-02   -0.28843E-02  2848   0.117E+00    0.256E+00
DAV:   6    -0.435653499531E+03   -0.43751E-03   -0.97358E-03  2296   0.938E-01    0.195E+00
DAV:   7    -0.435653251043E+03    0.24849E-03   -0.21503E-03  1512   0.709E-01    0.153E+00
DAV:   8    -0.435653085033E+03    0.16601E-03   -0.14309E-03  1440   0.625E-01    0.120E+00
DAV:   9    -0.435653024985E+03    0.60048E-04   -0.12458E-03  1440   0.579E-01    0.916E-01
DAV:  10    -0.435653033239E+03   -0.82538E-05   -0.11597E-03  1440   0.562E-01    0.696E-01
DAV:  11    -0.435653080011E+03   -0.46772E-04   -0.10695E-03  1440   0.535E-01    0.525E-01
DAV:  12    -0.435653146549E+03   -0.66538E-04   -0.98813E-04  1392   0.525E-01    0.400E-01
DAV:  13    -0.435653221323E+03   -0.74775E-04   -0.91477E-04  1392   0.496E-01    0.302E-01
DAV:  14    -0.435653297371E+03   -0.76047E-04   -0.83520E-04  1344   0.495E-01
   1 F= -.43565330E+03 E0= -.43565330E+03  d E =-.312375E-23
```

```
* Integrated atomic properties
# Integrable properties 1 to 4
# Id   cp   ncp   Name  Z   mult     Volume            Pop             Lap          electrons
  1    1    1      O    8   --   9.00981033E+01  9.15197989E+00 -3.29879312E-01  7.17940614E+00
  2    2    2      O    8   --   1.18918271E+02  9.26789317E+00 -1.78127789E+00  7.25470977E+00
  3    3    3      O    8   --   9.33444506E+01  9.20149756E+00  3.33453063E-01  7.27386367E+00
  4    4    4      O    8   --   1.06827475E+02  9.31787369E+00  1.94776153E-01  7.28458047E+00
  5    5    5      O    8   --   1.07574426E+02  9.30038151E+00  1.15620316E+00  7.28918395E+00
  6    6    6      O    8   --   1.05475552E+02  9.30765621E+00  4.74644443E-01  7.29070303E+00
  7    7    7      O    8   --   1.06215098E+02  9.23727182E+00  5.62493429E-02  7.28399662E+00
  8    8    8      O    8   --   1.05561565E+02  9.28786518E+00  2.62680299E+00  7.28071741E+00
  9    9    9      O    8   --   1.06859344E+02  9.29542126E+00  5.68122478E-01  7.29215354E+00
  10   10   10     O    8   --   1.09381994E+02  9.28641037E+00 -8.42700806E-01  7.26668629E+00
  11   11   11     O    8   --   1.06925026E+02  9.20838944E+00 -7.03570652E-01  7.24709556E+00
  12   12   12     O    8   --   1.07622773E+02  9.25869558E+00  1.17157769E+00  7.27496130E+00
  13   13   13     O    8   --   1.12052073E+02  9.27529366E+00  3.23957086E-01  7.25299944E+00
  14   14   14     O    8   --   1.01255111E+02  9.23426352E+00 -3.97007207E-01  7.25754563E+00
  15   15   15     O    8   --   1.12956789E+02  9.29371510E+00 -3.17499026E+00  7.24138775E+00
  16   16   16     O    8   --   1.05960137E+02  9.29883332E+00  1.72248002E-01  7.29043754E+00
  17   17   17     O    8   --   1.07084391E+02  9.28647708E+00  5.71714945E-01  7.27340447E+00
  18   18   18     O    8   --   1.07210318E+02  9.29093225E+00 -5.95281000E-01  7.28400199E+00
  19   19   19     O    8   --   1.06183947E+02  9.21409743E+00 -4.32735524E-02  7.28552909E+00
  20   20   20     O    8   --   1.06101283E+02  9.22732165E+00  3.30707373E-01  7.28608184E+00
  21   21   21     O    8   --   1.06212587E+02  9.23736728E+00  2.36856948E-01  7.29158344E+00
  22   22   22     O    8   --   9.17207906E+01  9.19354428E+00  1.74385628E+00  7.17820638E+00
  23   23   23     O    8   --   1.14296924E+02  9.38078127E+00  1.38337633E-01  7.25927549E+00
  24   24   24     O    8   --   9.82537606E+01  9.40107386E+00  1.37724995E+00  7.25597404E+00
  25   25   25     O    8   --   9.93437220E+01  9.35703223E+00 -4.89454121E-01  7.27304055E+00
  26   26   26     O    8   --   8.99984622E+01  9.18478823E+00 -2.01518066E+00  7.18105102E+00
  27   27   27     O    8   --   1.11789438E+02  9.27534412E+00  4.17838954E+00  7.24982422E+00
  28   28   28     O    8   --   1.06903165E+02  9.35901989E+00  6.20160508E-01  7.28211821E+00
  29   29   29     O    8   --   1.06316556E+02  9.50775558E+00 -6.11378899E-01  7.29168382E+00
  30   30   30     O    8   --   1.05979306E+02  9.20864294E+00  4.96097007E-01  7.27754909E+00
  31   31   31     O    8   --   1.05312364E+02  9.27901871E+00 -1.69795439E-01  7.27379497E+00
  32   32   32     O    8   --   1.06685654E+02  9.23266227E+00 -1.35848985E+00  7.28937759E+00
  33   33   33     O    8   --   1.06806531E+02  9.21722178E+00  1.98247734E-01  7.28419949E+00
  34   34   34     O    8   --   9.64717019E+01  9.20886106E+00 -6.48151167E-03  7.27512889E+00
  35   35   35     O    8   --   1.04757180E+02  9.29513423E+00  3.16845978E-01  7.25578879E+00
  36   36   36     O    8   --   9.09836282E+01  9.37842183E+00 -2.46948864E+00  7.18229892E+00
  37   37   37     K    19  --   1.34483016E+02  1.72612062E+01  1.39903715E-01  8.12912815E+00
  38   38   38     K    19  --   1.25060382E+02  1.72088020E+01  5.36864324E-01  8.13241669E+00
  39   39   39     K    19  --   1.24163660E+02  1.74677937E+01 -9.61572196E-01  8.13460782E+00
  40   40   40     K    19  --   1.26396425E+02  1.76972897E+01 -5.07146852E-01  8.13044684E+00
  41   41   41     K    19  --   1.25136767E+02  1.76261616E+01 -3.59304657E+00  8.13173998E+00
  42   42   42     K    19  --   1.23930262E+02  1.72752337E+01  7.84430411E-01  8.13406698E+00
  43   43   43     K    19  --   1.28498177E+02  1.80049292E+01 -1.21471358E+00  8.13621496E+00
  44   44   44     K    19  --   1.24192231E+02  1.73432399E+01 -2.13335458E-02  8.13460925E+00
  45   45   45     Sb   51  --   6.43572581E+01  4.52813352E+01 -4.20303558E-01  1.20028176E+01
  46   46   46     Sb   51  --   6.44063611E+01  4.69010432E+01 -3.52036168E-01  1.19995448E+01
  47   47   47     Sb   51  --   6.39672297E+01  4.85414229E+01 -5.98312393E-01  1.20069066E+01
  48   48   48     Sb   51  --   6.34367318E+01  4.52871854E+01 -1.77996590E-01  1.20053847E+01
  49   49   49     Sb   51  --   6.39351200E+01  4.56569721E+01  2.83107293E-01  1.19998337E+01
  50   50   50     Sb   51  --   6.40606314E+01  4.67353920E+01 -2.01788192E-01  1.20044207E+01
  51   51   51     Sb   51  --   6.37748649E+01  4.61976858E+01 -5.15491612E-01  1.19994125E+01
  52   52   52     Sb   51  --   6.45008276E+01  4.67728008E+01  3.43069059E-02  1.20100755E+01
  53   53   53     Sb   51  --   6.43735492E+01  4.68303378E+01 -6.63916105E-01  1.19903537E+01
  54   54   54     Sb   51  --   6.43138760E+01  4.76530532E+01 -6.07023937E-01  1.19982771E+01
  55   55   55     Sb   51  --   6.36157467E+01  4.66109029E+01  7.08861839E-01  1.20094910E+01
  56   56   56     Sb   51  --   6.34533632E+01  6.07534612E+01 -1.35055944E+00  1.19979376E+01
  57   57   57     Au   79  --   1.90262281E+02  7.27436277E+01  1.20726190E+01  1.85258430E+01
  58   58   58     Au   79  --   1.74243313E+02  7.98248458E+01 -1.46440498E+01  1.85501176E+01
  59   59   59     Tl   81  --   1.76424690E+02  7.91920120E+01  5.60835897E+00  1.41849622E+01
  60   60   60     Tl   81  --   1.88186517E+02  7.84459125E+01  3.36258961E+00  1.41610609E+01
------------------------------------------------------------------------------------------------
  Sum                            6.27461318E+03  1.35727159E+03 -8.63664695E-12  5.36000010E+02
```

The error bar is the root of the sum of the squares of the two changes in each element's mean. It covers the settings and the choice between these two functionals, and not the choice of how to divide space.

| Element | First run (e) | Lighter settings (e) | HSE06 (e) | ± |
| --- | --- | --- | --- | --- |
| K | +0.863 | +0.863 | +0.867 | 0.004 |
| Tl | +0.802 | +0.804 | +0.827 | 0.023 |
| Sb | +2.986 | +2.983 | +2.998 | 0.016 |
| Au | +0.443 | +0.442 | +0.462 | 0.020 |
| O | -1.256 | -1.255 | -1.264 | 0.008 |

Hirshfeld's rule divides space otherwise. It shares the density at each point among the atoms in proportion to their free, neutral densities, and usually gives smaller charges. Here it was applied to the smooth valence density of the first run.

```
* Integrated atomic properties
# Integrable properties 1 to 4
# Id   cp   ncp   Name  Z   mult     Volume            Pop             Lap          electrons
  1    1    1      O    8   --   5.73265257E+01  8.25118935E+00 -2.33225143E+00  6.26671721E+00
  2    2    2      O    8   --   6.90931046E+01  8.34368936E+00 -2.35045989E+00  6.32497683E+00
  3    3    3      O    8   --   5.82047595E+01  8.32347059E+00 -2.43654982E+00  6.32619236E+00
  4    4    4      O    8   --   6.25998207E+01  8.31127386E+00 -2.43403863E+00  6.33192958E+00
  5    5    5      O    8   --   6.28506816E+01  8.47791086E+00 -2.44241727E+00  6.33555601E+00
  6    6    6      O    8   --   6.19369513E+01  8.32051093E+00 -2.44665648E+00  6.33395472E+00
  7    7    7      O    8   --   6.24072756E+01  8.37628934E+00 -2.43890380E+00  6.33205049E+00
  8    8    8      O    8   --   6.20928859E+01  8.30961702E+00 -2.43930631E+00  6.32776550E+00
  9    9    9      O    8   --   6.22894471E+01  8.31702059E+00 -2.45115036E+00  6.33245125E+00
  10   10   10     O    8   --   6.54715799E+01  8.34255998E+00 -2.35409852E+00  6.33113528E+00
  11   11   11     O    8   --   6.32286882E+01  8.31629789E+00 -2.38893168E+00  6.31070298E+00
  12   12   12     O    8   --   6.46112491E+01  8.33641909E+00 -2.36912620E+00  6.33958456E+00
  13   13   13     O    8   --   6.69948252E+01  8.31955653E+00 -2.34378993E+00  6.32011807E+00
  14   14   14     O    8   --   6.12362903E+01  8.30774382E+00 -2.41648319E+00  6.31430686E+00
  15   15   15     O    8   --   6.80692319E+01  8.38843464E+00 -2.31325034E+00  6.31971893E+00
  16   16   16     O    8   --   6.24377196E+01  8.31858113E+00 -2.44418452E+00  6.33488671E+00
  17   17   17     O    8   --   6.24991457E+01  8.32721320E+00 -2.43537121E+00  6.32063878E+00
  18   18   18     O    8   --   6.27643139E+01  8.31293682E+00 -2.42563674E+00  6.33517596E+00
  19   19   19     O    8   --   6.25535432E+01  8.36531285E+00 -2.44262185E+00  6.33266995E+00
  20   20   20     O    8   --   6.24154476E+01  8.31932210E+00 -2.43500091E+00  6.33166846E+00
  21   21   21     O    8   --   6.24650077E+01  8.36728091E+00 -2.43252577E+00  6.34035358E+00
  22   22   22     O    8   --   5.76203225E+01  8.28931135E+00 -2.34037709E+00  6.26461166E+00
  23   23   23     O    8   --   6.72411862E+01  8.32698934E+00 -2.32768664E+00  6.33227571E+00
  24   24   24     O    8   --   6.04537448E+01  8.32482451E+00 -2.40907882E+00  6.31296863E+00
  25   25   25     O    8   --   6.02758347E+01  8.37372069E+00 -2.43638122E+00  6.32323058E+00
  26   26   26     O    8   --   5.69214397E+01  8.26115252E+00 -2.35419262E+00  6.26838499E+00
  27   27   27     O    8   --   6.71280289E+01  8.36856749E+00 -2.30742077E+00  6.32889360E+00
  28   28   28     O    8   --   6.27335620E+01  8.38106167E+00 -2.43569930E+00  6.33074143E+00
  29   29   29     O    8   --   6.21887760E+01  8.34171045E+00 -2.45302631E+00  6.33212999E+00
  30   30   30     O    8   --   6.20759466E+01  8.41615247E+00 -2.44817652E+00  6.32196563E+00
  31   31   31     O    8   --   6.20526334E+01  8.33195384E+00 -2.44612477E+00  6.32180698E+00
  32   32   32     O    8   --   6.23708508E+01  8.41693205E+00 -2.44803023E+00  6.33286139E+00
  33   33   33     O    8   --   6.25370842E+01  8.40044982E+00 -2.43465736E+00  6.33252931E+00
  34   34   34     O    8   --   5.91194765E+01  8.30360202E+00 -2.44116896E+00  6.32213427E+00
  35   35   35     O    8   --   6.46351793E+01  8.32607758E+00 -2.35332683E+00  6.32423894E+00
  36   36   36     O    8   --   5.69900558E+01  8.26718660E+00 -2.35034854E+00  6.26979245E+00
  37   37   37     K    19  --   2.03061473E+02  1.86438234E+01  2.12888940E+00  8.75857468E+00
  38   38   38     K    19  --   1.78325727E+02  1.85002313E+01  1.99985782E+00  8.71415105E+00
  39   39   39     K    19  --   1.77767501E+02  1.86639669E+01  2.00012275E+00  8.71703336E+00
  40   40   40     K    19  --   1.79365215E+02  1.81367856E+01  1.99030782E+00  8.70866563E+00
  41   41   41     K    19  --   1.79006799E+02  1.83694698E+01  1.99693688E+00  8.71133745E+00
  42   42   42     K    19  --   1.78095940E+02  1.89868670E+01  2.00975373E+00  8.71691647E+00
  43   43   43     K    19  --   1.89727309E+02  1.84275414E+01  2.12843302E+00  8.76892496E+00
  44   44   44     K    19  --   1.77921738E+02  1.86214813E+01  2.00141038E+00  8.71590008E+00
  45   45   45     Sb   51  --   1.47992616E+02  4.88244049E+01  5.43934120E+00  1.43062718E+01
  46   46   46     Sb   51  --   1.48736228E+02  5.07063586E+01  5.50543464E+00  1.43056429E+01
  47   47   47     Sb   51  --   1.47824743E+02  4.94532246E+01  5.49278008E+00  1.43239577E+01
  48   48   48     Sb   51  --   1.43766938E+02  4.89266068E+01  5.54409531E+00  1.43295429E+01
  49   49   49     Sb   51  --   1.47759422E+02  4.86320885E+01  5.50726441E+00  1.43141780E+01
  50   50   50     Sb   51  --   1.48335645E+02  4.87298294E+01  5.50754238E+00  1.43164437E+01
  51   51   51     Sb   51  --   1.47425738E+02  4.86146377E+01  5.56911173E+00  1.43234614E+01
  52   52   52     Sb   51  --   1.50079976E+02  4.84261822E+01  5.50669301E+00  1.43232970E+01
  53   53   53     Sb   51  --   1.49432220E+02  4.88910815E+01  5.58958476E+00  1.43021636E+01
  54   54   54     Sb   51  --   1.48066851E+02  4.90121141E+01  5.53136930E+00  1.43088321E+01
  55   55   55     Sb   51  --   1.43363258E+02  5.09582378E+01  5.51636417E+00  1.43302966E+01
  56   56   56     Sb   51  --   1.46593541E+02  4.86782848E+01  5.59064787E+00  1.43267962E+01
  57   57   57     Au   79  --   1.84741172E+02  7.61098265E+01  4.10719889E-01  1.87412220E+01
  58   58   58     Au   79  --   1.72450687E+02  7.59486731E+01  3.45260103E-01  1.87418612E+01
  59   59   59     Tl   81  --   2.11164842E+02  7.51163503E+01  1.60549264E+00  1.46765965E+01
  60   60   60     Tl   81  --   2.25714986E+02  7.63579177E+01  1.64103755E+00  1.46568142E+01
------------------------------------------------------------------------------------------------
  Sum                            6.27461318E+03  1.34191831E+03 -4.42467618E-10  5.36000001E+02
```

critic2 took 45.3 s, reading the grids included, with 16 threads (AMD EPYC).

| Element | Valence | Mean N | Hirshfeld charge (e) | Bader charge (e) |
| --- | --- | --- | --- | --- |
| K | 9 | 8.726 | +0.274 | +0.863 |
| Tl | 15 | 14.667 | +0.333 | +0.802 |
| Sb | 15 | 14.318 | +0.682 | +2.986 |
| Au | 19 | 18.742 | +0.258 | +0.443 |
| O | 6 | 6.321 | -0.321 | -1.256 |

The nominal charges are oxidation states that were assumed with the composition, and not calculated, so they need not be this structure's. Against them the mean Bader charges are K +0.86 for +1 (86%), Tl +0.80 for +1 (80%), Sb +2.99 for +5 (60%), Au +0.44 for +1 (44%) and O -1.26 for -2 (63%).

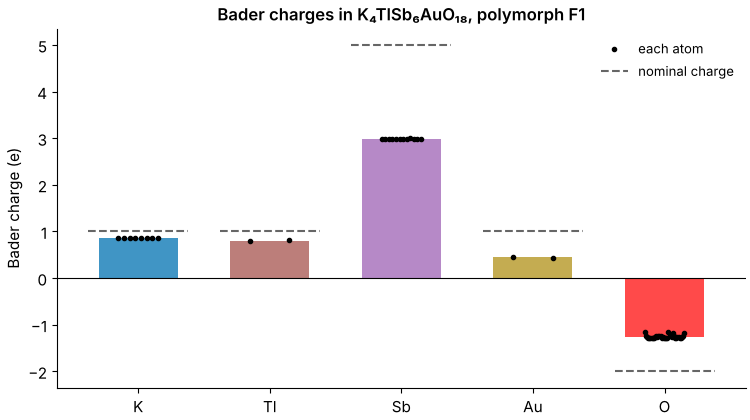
Ordering F1-3 (P1). The Bader charge of each atom (dots) and each element's mean (bars), with the assumed nominal charges (dashed).

Neighbours are pairs with no third atom in the sphere that they span, and within 1.2 times either atom's nearest distance, with each distance scaled by the two covalent radii. A contact with under a fifth of the density of the densest one between the same elements is left out, as is one whose line dips twice. Along each pair's straight line the density of all electrons was interpolated, and its least value found. That lies close to the bond critical point of an unbent bond. It is low where closed shells touch, and higher where electrons are shared. Its place divides the distance into two radii.

| Pair | Distance (Å) | In the cell | Least density (e/Å³) | First radius (Å) | Second radius (Å) |
| --- | --- | --- | --- | --- | --- |
| Sb7–O23 | 1.970 | 1 | 0.886 | 1.00 | 0.97 |
| Sb4–O13 | 1.974 | 1 | 0.880 | 1.01 | 0.97 |
| Sb11–O35 | 1.976 | 1 | 0.874 | 1.01 | 0.97 |
| Sb7–O24 | 1.978 | 1 | 0.866 | 1.01 | 0.97 |
| Sb8–O15 | 1.978 | 1 | 0.867 | 1.01 | 0.97 |
| Sb2–O7 | 1.980 | 1 | 0.866 | 1.01 | 0.97 |
| Sb9–O17 | 1.980 | 1 | 0.862 | 1.01 | 0.97 |
| Sb12–O27 | 1.980 | 1 | 0.861 | 1.01 | 0.97 |
| Sb12–O14 | 1.982 | 1 | 0.856 | 1.01 | 0.97 |
| Sb9–O11 | 1.983 | 1 | 0.861 | 1.01 | 0.97 |
| Sb9–O30 | 1.983 | 1 | 0.851 | 1.01 | 0.97 |
| Sb9–O4 | 1.985 | 1 | 0.855 | 1.01 | 0.97 |
| Sb10–O32 | 1.985 | 1 | 0.848 | 1.01 | 0.97 |
| Sb10–O31 | 1.987 | 1 | 0.845 | 1.01 | 0.97 |
| Sb2–O8 | 1.988 | 1 | 0.845 | 1.01 | 0.97 |
| Sb3–O12 | 1.988 | 1 | 0.844 | 1.01 | 0.97 |
| Sb11–O34 | 1.988 | 1 | 0.846 | 1.01 | 0.97 |
| Sb1–O6 | 1.990 | 1 | 0.842 | 1.01 | 0.98 |
| Sb4–O20 | 1.991 | 1 | 0.843 | 1.02 | 0.98 |
| Sb10–O33 | 1.991 | 1 | 0.843 | 1.02 | 0.98 |
| Sb3–O10 | 1.992 | 1 | 0.846 | 1.02 | 0.98 |
| Sb10–O27 | 1.992 | 1 | 0.844 | 1.02 | 0.98 |
| Sb2–O9 | 1.995 | 1 | 0.827 | 1.02 | 0.98 |
| Sb1–O16 | 1.996 | 1 | 0.829 | 1.02 | 0.98 |
| Sb11–O30 | 1.996 | 1 | 0.828 | 1.02 | 0.98 |
| Sb12–O19 | 1.996 | 1 | 0.828 | 1.02 | 0.98 |
| Sb4–O31 | 1.997 | 1 | 0.825 | 1.02 | 0.98 |
| Sb11–O28 | 1.997 | 1 | 0.831 | 1.02 | 0.98 |
| Sb2–O2 | 1.999 | 1 | 0.833 | 1.02 | 0.98 |
| Sb6–O21 | 2.000 | 1 | 0.826 | 1.02 | 0.98 |
| Sb6–O15 | 2.000 | 1 | 0.828 | 1.02 | 0.98 |
| Sb7–O17 | 2.000 | 1 | 0.817 | 1.02 | 0.98 |
| Sb5–O10 | 2.002 | 1 | 0.819 | 1.02 | 0.98 |
| Sb1–O29 | 2.003 | 1 | 0.818 | 1.02 | 0.98 |
| Sb4–O3 | 2.003 | 1 | 0.816 | 1.02 | 0.98 |
| Sb5–O5 | 2.004 | 1 | 0.817 | 1.02 | 0.98 |
| Sb5–O18 | 2.004 | 1 | 0.819 | 1.02 | 0.98 |
| Sb5–O28 | 2.004 | 1 | 0.816 | 1.02 | 0.98 |
| Sb7–O18 | 2.004 | 1 | 0.819 | 1.02 | 0.98 |
| Sb8–O2 | 2.004 | 1 | 0.818 | 1.02 | 0.98 |
| Sb11–O29 | 2.004 | 1 | 0.816 | 1.02 | 0.98 |
| Sb6–O19 | 2.005 | 1 | 0.814 | 1.02 | 0.98 |
| Sb6–O20 | 2.005 | 1 | 0.816 | 1.02 | 0.98 |
| Sb3–O5 | 2.006 | 1 | 0.819 | 1.02 | 0.98 |
| Sb4–O9 | 2.006 | 1 | 0.813 | 1.02 | 0.98 |
| Sb10–O25 | 2.007 | 1 | 0.813 | 1.02 | 0.98 |
| Sb12–O8 | 2.007 | 1 | 0.804 | 1.02 | 0.98 |
| Sb12–O33 | 2.009 | 1 | 0.811 | 1.02 | 0.98 |
| Sb1–O23 | 2.011 | 1 | 0.807 | 1.03 | 0.99 |
| Sb1–O12 | 2.011 | 1 | 0.805 | 1.03 | 0.99 |
| Sb3–O11 | 2.011 | 1 | 0.802 | 1.03 | 0.99 |
| Sb7–O16 | 2.011 | 1 | 0.808 | 1.03 | 0.99 |
| Sb5–O24 | 2.012 | 1 | 0.803 | 1.03 | 0.99 |
| Sb8–O25 | 2.014 | 1 | 0.792 | 1.03 | 0.99 |
| Sb2–O3 | 2.015 | 1 | 0.791 | 1.03 | 0.99 |
| Sb8–O21 | 2.015 | 1 | 0.801 | 1.03 | 0.99 |
| Sb3–O4 | 2.016 | 1 | 0.797 | 1.03 | 0.99 |
| Sb3–O6 | 2.016 | 1 | 0.795 | 1.03 | 0.99 |
| Sb8–O7 | 2.017 | 1 | 0.796 | 1.03 | 0.99 |
| Sb5–O35 | 2.020 | 1 | 0.792 | 1.03 | 0.99 |
| Sb8–O32 | 2.020 | 1 | 0.793 | 1.03 | 0.99 |
| Sb6–O14 | 2.021 | 1 | 0.778 | 1.03 | 0.99 |
| Sb6–O13 | 2.025 | 1 | 0.784 | 1.03 | 0.99 |
| Sb1–O34 | 2.026 | 1 | 0.775 | 1.03 | 0.99 |
| Sb12–O1 | 2.042 | 1 | 0.744 | 1.04 | 1.00 |
| Sb9–O22 | 2.044 | 1 | 0.743 | 1.04 | 1.00 |
| Sb4–O26 | 2.046 | 1 | 0.730 | 1.04 | 1.00 |
| Sb7–O22 | 2.061 | 1 | 0.707 | 1.05 | 1.01 |
| Sb9–O36 | 2.061 | 1 | 0.707 | 1.05 | 1.01 |
| Sb11–O36 | 2.066 | 1 | 0.705 | 1.05 | 1.01 |
| Sb2–O1 | 2.068 | 1 | 0.691 | 1.03 | 1.03 |
| Sb10–O26 | 2.077 | 1 | 0.683 | 1.06 | 1.02 |
| Au1–O1 | 2.019 | 1 | 0.806 | 1.07 | 0.95 |
| Au1–O22 | 2.022 | 1 | 0.798 | 1.07 | 0.95 |
| Au2–O26 | 2.028 | 1 | 0.792 | 1.07 | 0.95 |
| Au2–O36 | 2.039 | 1 | 0.770 | 1.08 | 0.96 |
| Tl2–O11 | 2.568 | 1 | 0.241 | 1.36 | 1.21 |
| Tl2–O34 | 2.615 | 1 | 0.221 | 1.39 | 1.23 |
| Tl2–O24 | 2.735 | 1 | 0.173 | 1.48 | 1.26 |
| Tl2–O15 | 2.827 | 1 | 0.146 | 1.53 | 1.30 |
| Au1–Au2 | 3.106 | 1 | 0.178 | 1.55 | 1.55 |
| Tl2–Au2 | 3.263 | 1 | 0.131 | 1.60 | 1.66 |
| K6–O20 | 2.550 | 1 | 0.170 | 1.30 | 1.25 |
| K8–O29 | 2.556 | 1 | 0.169 | 1.30 | 1.25 |
| K5–O6 | 2.557 | 1 | 0.168 | 1.30 | 1.25 |
| K6–O33 | 2.559 | 1 | 0.167 | 1.31 | 1.25 |
| K3–O19 | 2.564 | 1 | 0.165 | 1.31 | 1.26 |
| K3–O32 | 2.564 | 1 | 0.166 | 1.31 | 1.26 |
| K4–O21 | 2.564 | 1 | 0.166 | 1.31 | 1.26 |
| K6–O7 | 2.564 | 1 | 0.165 | 1.31 | 1.26 |
| K8–O18 | 2.566 | 1 | 0.165 | 1.31 | 1.26 |
| K8–O4 | 2.566 | 1 | 0.164 | 1.31 | 1.26 |
| K2–O16 | 2.574 | 1 | 0.162 | 1.31 | 1.26 |
| K5–O28 | 2.578 | 1 | 0.160 | 1.31 | 1.26 |
| K2–O5 | 2.579 | 1 | 0.160 | 1.32 | 1.26 |
| K3–O9 | 2.585 | 1 | 0.158 | 1.32 | 1.27 |
| K4–O31 | 2.589 | 1 | 0.155 | 1.32 | 1.27 |
| K5–O17 | 2.595 | 1 | 0.153 | 1.32 | 1.27 |
| K7–O12 | 2.597 | 1 | 0.150 | 1.32 | 1.27 |
| K2–O30 | 2.606 | 1 | 0.149 | 1.33 | 1.28 |
| K4–O8 | 2.610 | 1 | 0.149 | 1.33 | 1.28 |
| K1–O23 | 2.612 | 1 | 0.142 | 1.33 | 1.28 |
| K7–O3 | 2.623 | 1 | 0.150 | 1.34 | 1.29 |
| K1–O27 | 2.628 | 1 | 0.138 | 1.34 | 1.29 |
| K1–O10 | 2.681 | 1 | 0.122 | 1.37 | 1.31 |
| K7–O34 | 2.718 | 1 | 0.122 | 1.39 | 1.33 |
| K1–O25 | 2.742 | 1 | 0.115 | 1.40 | 1.34 |
| K3–O6 | 2.780 | 1 | 0.103 | 1.42 | 1.36 |
| K1–O12 | 2.791 | 1 | 0.106 | 1.40 | 1.40 |
| K8–O9 | 2.798 | 1 | 0.100 | 1.43 | 1.37 |
| K6–O29 | 2.820 | 1 | 0.095 | 1.44 | 1.38 |
| K4–O16 | 2.821 | 1 | 0.094 | 1.44 | 1.38 |
| K7–O2 | 2.821 | 1 | 0.089 | 1.44 | 1.38 |
| K2–O7 | 2.827 | 1 | 0.093 | 1.44 | 1.39 |
| K2–O21 | 2.835 | 1 | 0.092 | 1.45 | 1.39 |
| K6–O28 | 2.839 | 1 | 0.092 | 1.45 | 1.39 |
| K7–O35 | 2.842 | 1 | 0.085 | 1.45 | 1.39 |
| K8–O20 | 2.848 | 1 | 0.090 | 1.45 | 1.40 |
| K3–O5 | 2.849 | 1 | 0.090 | 1.45 | 1.40 |
| K5–O8 | 2.853 | 1 | 0.089 | 1.46 | 1.40 |
| K2–O32 | 2.854 | 1 | 0.088 | 1.46 | 1.40 |
| K5–O33 | 2.857 | 1 | 0.087 | 1.46 | 1.40 |
| K3–O4 | 2.865 | 1 | 0.086 | 1.46 | 1.40 |
| K5–O19 | 2.871 | 1 | 0.086 | 1.46 | 1.41 |
| K4–O18 | 2.875 | 1 | 0.085 | 1.47 | 1.41 |
| K6–O30 | 2.898 | 1 | 0.080 | 1.48 | 1.42 |
| K8–O31 | 2.900 | 1 | 0.080 | 1.48 | 1.42 |
| K4–O17 | 2.972 | 1 | 0.069 | 1.52 | 1.46 |
| K7–O13 | 3.012 | 1 | 0.059 | 1.54 | 1.48 |
| Tl1–Tl2 | 3.395 | 1 | 0.100 | 1.70 | 1.70 |
| K1–Au2 | 3.282 | 1 | 0.073 | 1.51 | 1.77 |
| K7–Au1 | 3.423 | 1 | 0.057 | 1.54 | 1.88 |
| K7–Au2 | 3.697 | 1 | 0.034 | 1.66 | 2.03 |
| K7–Tl1 | 3.506 | 1 | 0.045 | 1.61 | 1.89 |
| K1–Tl1 | 3.767 | 1 | 0.030 | 1.70 | 2.07 |
| K5–K6 | 3.216 | 1 | 0.039 | 1.61 | 1.61 |
| K2–K6 | 3.217 | 1 | 0.039 | 1.61 | 1.61 |
| K4–K5 | 3.221 | 1 | 0.038 | 1.61 | 1.61 |
| K4–K8 | 3.227 | 1 | 0.038 | 1.61 | 1.61 |
| K3–K8 | 3.232 | 1 | 0.038 | 1.62 | 1.62 |
| K2–K3 | 3.238 | 1 | 0.037 | 1.62 | 1.62 |
| K6–K8 | 3.248 | 1 | 0.036 | 1.62 | 1.62 |
| K3–K5 | 3.269 | 1 | 0.035 | 1.63 | 1.63 |
| K2–K4 | 3.271 | 1 | 0.034 | 1.64 | 1.64 |
| K1–K7 | 3.379 | 1 | 0.027 | 1.69 | 1.69 |

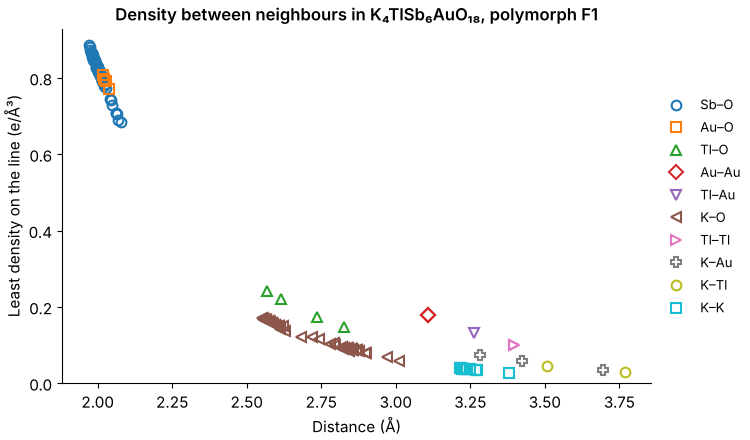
Ordering F1-3 (P1). The least electron density on the straight line between each pair of neighbours, against their distance.

This is the density in e/Å³ along the densest contact of each pair of elements, against the share of the way from the first atom to the second.

| Share | Sb–O, 1.97 Å | Au–O, 2.02 Å | Tl–O, 2.57 Å | Au–Au, 3.11 Å | Tl–Au, 3.26 Å | K–O, 2.55 Å | Tl–Tl, 3.40 Å | K–Au, 3.28 Å | K–Tl, 3.51 Å | K–K, 3.22 Å |
| --- | --- | --- | --- | --- | --- | --- | --- | --- | --- | --- |
| 0.15 | 37.7 | 78.2 | 28.5 | 15.2 | 14.4 | 5.35 | 12.8 | 3.9 | 3.57 | 4.01 |
| 0.20 | 24.6 | 23.9 | 12.6 | 6.19 | 5.33 | 3.71 | 4.53 | 2.29 | 1.88 | 2.43 |
| 0.25 | 13.3 | 11.9 | 5.72 | 2.57 | 1.99 | 2.44 | 1.66 | 1.08 | 0.808 | 1.18 |
| 0.30 | 6.25 | 6.31 | 2.58 | 1.14 | 0.837 | 1.39 | 0.696 | 0.469 | 0.324 | 0.526 |
| 0.35 | 2.93 | 3.3 | 1.23 | 0.559 | 0.402 | 0.736 | 0.334 | 0.204 | 0.133 | 0.227 |
| 0.40 | 1.55 | 1.79 | 0.635 | 0.311 | 0.223 | 0.39 | 0.181 | 0.102 | 0.0639 | 0.101 |
| 0.45 | 1.03 | 1.11 | 0.37 | 0.207 | 0.148 | 0.226 | 0.117 | 0.0737 | 0.0454 | 0.0519 |
| 0.50 | 0.888 | 0.842 | 0.26 | 0.178 | 0.131 | 0.172 | 0.0995 | 0.085 | 0.0516 | 0.0392 |
| 0.55 | 0.941 | 0.821 | 0.245 | 0.207 | 0.159 | 0.193 | 0.119 | 0.132 | 0.0793 | 0.0521 |
| 0.60 | 1.16 | 0.982 | 0.313 | 0.31 | 0.245 | 0.286 | 0.184 | 0.231 | 0.141 | 0.102 |
| 0.65 | 1.55 | 1.35 | 0.487 | 0.56 | 0.445 | 0.484 | 0.337 | 0.438 | 0.274 | 0.227 |
| 0.70 | 2.19 | 1.97 | 0.853 | 1.15 | 0.918 | 0.876 | 0.696 | 0.905 | 0.584 | 0.527 |
| 0.75 | 3.16 | 2.94 | 1.57 | 2.58 | 2.1 | 1.62 | 1.65 | 2.05 | 1.41 | 1.19 |
| 0.80 | 4.51 | 4.36 | 2.87 | 6.23 | 5.23 | 2.97 | 4.51 | 5.08 | 3.93 | 2.43 |
| 0.85 | 6.22 | 6.15 | 4.99 | 15.2 | 13.2 | 5.13 | 12.8 | 12.9 | 11.6 | 4.01 |

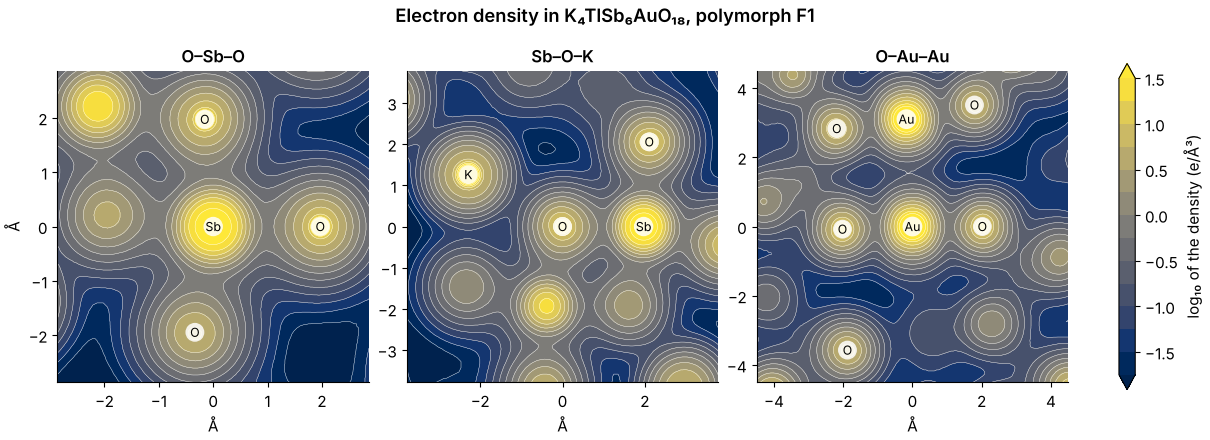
Ordering F1-3 (P1). The density of all electrons in planes through O–Sb–O, Sb–O–K and O–Au–Au, with contours a quarter of a decade apart. Atoms within 0.35 Å of a plane are labelled.

The electron localisation function, ELF, is near 1 where electrons pair, 0.5 in a uniform gas, and near 0 between closed shells. It was found from the smooth valence orbitals on a grid of 56×56×80 points, so it is only qualitative near a nucleus, and means nothing inside the cores. These are its values along the same lines.

| Share | Sb–O | Au–O | Tl–O | Au–Au | Tl–Au | K–O | Tl–Tl | K–Au | K–Tl | K–K |
| --- | --- | --- | --- | --- | --- | --- | --- | --- | --- | --- |
| 0.25 | 0.05 | 0.59 | 0.15 | 0.51 | 0.29 | 0.87 | 0.33 | 0.85 | 0.83 | 0.86 |
| 0.30 | 0.13 | 0.52 | 0.23 | 0.43 | 0.41 | 0.85 | 0.42 | 0.74 | 0.64 | 0.79 |
| 0.35 | 0.22 | 0.40 | 0.33 | 0.35 | 0.38 | 0.74 | 0.38 | 0.36 | 0.23 | 0.58 |
| 0.40 | 0.29 | 0.28 | 0.33 | 0.27 | 0.26 | 0.43 | 0.27 | 0.07 | 0.04 | 0.19 |
| 0.45 | 0.33 | 0.18 | 0.21 | 0.17 | 0.15 | 0.12 | 0.14 | 0.03 | 0.02 | 0.02 |
| 0.50 | 0.40 | 0.16 | 0.11 | 0.12 | 0.11 | 0.04 | 0.09 | 0.08 | 0.04 | 0.01 |
| 0.55 | 0.53 | 0.31 | 0.12 | 0.17 | 0.17 | 0.10 | 0.15 | 0.24 | 0.15 | 0.02 |
| 0.60 | 0.69 | 0.56 | 0.29 | 0.27 | 0.28 | 0.39 | 0.29 | 0.36 | 0.29 | 0.20 |
| 0.65 | 0.79 | 0.76 | 0.60 | 0.35 | 0.36 | 0.72 | 0.38 | 0.41 | 0.36 | 0.58 |
| 0.70 | 0.81 | 0.84 | 0.81 | 0.44 | 0.43 | 0.84 | 0.42 | 0.44 | 0.41 | 0.79 |
| 0.75 | 0.79 | 0.82 | 0.87 | 0.52 | 0.51 | 0.88 | 0.33 | 0.50 | 0.34 | 0.86 |

| Pair | Mean ELF where the density is least |
| --- | --- |
| Sb–O | 0.40 |
| Au–O | 0.22 |
| Tl–O | 0.09 |
| Au–Au | 0.12 |
| Tl–Au | 0.11 |
| K–O | 0.04 |
| Tl–Tl | 0.09 |
| K–Au | 0.02 |
| K–Tl | 0.01 |
| K–K | 0.01 |

Its maxima above 0.6 that lie over 0.45 Å from every nucleus mark bonding pairs, lone pairs, or the closed outer shell of an anion or a cation. One this close to a heavy atom can lie inside its core. In a void with almost no density the function is unreliable. Those over 0.5 Å beyond the nearest atom's covalent radius aren't listed. This is the highest beside each site.

| Nearest site | ELF | Fractional position | Distance (Å) | Next nearest | Its distance (Å) |
| --- | --- | --- | --- | --- | --- |
| O1 | 0.89 | 0.929 0.911 0.175 | 0.60 | Au1 | 2.20 |
| O36 | 0.89 | 0.786 0.839 0.838 | 0.64 | Au2 | 2.14 |
| O22 | 0.89 | 0.125 0.893 0.825 | 0.54 | Sb9 | 2.16 |
| O26 | 0.89 | 0.643 0.911 0.188 | 0.58 | Sb4 | 2.09 |
| O15 | 0.89 | 0.661 0.179 0.162 | 0.63 | Sb8 | 2.27 |
| O10 | 0.89 | 0.786 0.571 0.838 | 0.60 | Sb5 | 2.26 |
| O12 | 0.89 | 0.125 0.179 0.838 | 0.60 | Sb3 | 2.28 |
| O27 | 0.88 | 0.000 0.518 0.150 | 0.61 | Sb12 | 2.29 |
| O23 | 0.88 | 0.071 0.554 0.850 | 0.58 | K1 | 2.18 |
| O28 | 0.88 | 0.750 0.750 0.638 | 0.61 | K5 | 2.00 |
| O20 | 0.88 | 0.500 0.089 0.362 | 0.60 | K6 | 1.99 |
| O33 | 0.88 | 0.786 0.804 0.362 | 0.62 | K6 | 1.98 |
| O19 | 0.88 | 0.125 0.429 0.375 | 0.60 | K3 | 1.97 |
| O16 | 0.88 | 0.411 0.429 0.625 | 0.61 | K2 | 1.97 |
| O9 | 0.88 | 0.125 0.125 0.375 | 0.58 | K3 | 2.00 |
| O35 | 0.88 | 0.393 0.893 0.850 | 0.60 | Sb5 | 2.35 |
| O18 | 0.88 | 0.357 0.804 0.650 | 0.60 | K8 | 2.07 |
| O29 | 0.88 | 0.375 0.089 0.638 | 0.59 | K8 | 2.01 |
| O13 | 0.88 | 0.268 0.232 0.162 | 0.57 | Sb4 | 2.20 |
| O6 | 0.88 | 0.036 0.464 0.638 | 0.58 | K5 | 2.02 |
| O3 | 0.88 | 0.286 0.946 0.125 | 0.60 | K7 | 2.05 |
| O14 | 0.88 | 0.286 0.518 0.125 | 0.62 | Sb12 | 2.25 |
| O5 | 0.88 | 0.696 0.429 0.638 | 0.62 | K2 | 2.00 |
| O2 | 0.88 | 0.000 0.232 0.138 | 0.61 | K7 | 2.40 |
| O11 | 0.88 | 0.839 0.179 0.875 | 0.62 | Sb3 | 2.21 |
| O8 | 0.88 | 0.161 0.768 0.362 | 0.62 | K4 | 2.01 |
| O32 | 0.88 | 0.821 0.429 0.375 | 0.62 | K3 | 1.94 |
| O7 | 0.88 | 0.786 0.089 0.362 | 0.64 | K6 | 1.97 |
| K3 | 0.88 | 0.018 0.321 0.412 | 0.65 | O9 | 2.23 |
| O17 | 0.88 | 0.036 0.768 0.638 | 0.60 | K5 | 2.00 |
| K6 | 0.88 | 0.696 0.982 0.412 | 0.65 | O33 | 2.20 |
| O21 | 0.88 | 0.464 0.464 0.362 | 0.56 | K4 | 2.03 |
| O4 | 0.88 | 0.071 0.107 0.625 | 0.59 | K8 | 1.98 |
| O30 | 0.88 | 0.696 0.125 0.650 | 0.58 | K2 | 2.11 |
| O25 | 0.88 | 0.732 0.518 0.125 | 0.63 | K1 | 2.13 |
| O34 | 0.88 | 0.393 0.179 0.875 | 0.60 | K7 | 2.17 |
| K2 | 0.88 | 0.607 0.339 0.588 | 0.65 | O16 | 2.16 |
| K8 | 0.88 | 0.304 0.000 0.588 | 0.64 | O29 | 2.13 |
| K4 | 0.88 | 0.411 0.625 0.475 | 0.70 | O31 | 2.47 |
| O24 | 0.88 | 0.393 0.607 0.875 | 0.59 | Sb7 | 2.21 |
| K5 | 0.88 | 0.982 0.643 0.588 | 0.65 | O6 | 2.14 |
| O31 | 0.88 | 0.500 0.821 0.388 | 0.60 | Sb4 | 2.25 |
| K1 | 0.88 | 0.929 0.518 0.938 | 0.66 | O23 | 2.16 |
| K7 | 0.88 | 0.232 0.071 0.950 | 0.66 | O12 | 2.22 |
| Au1 | 0.65 | 0.071 0.893 0.975 | 0.50 | O22 | 1.74 |
| Au2 | 0.65 | 0.732 0.857 0.975 | 0.52 | O36 | 1.73 |

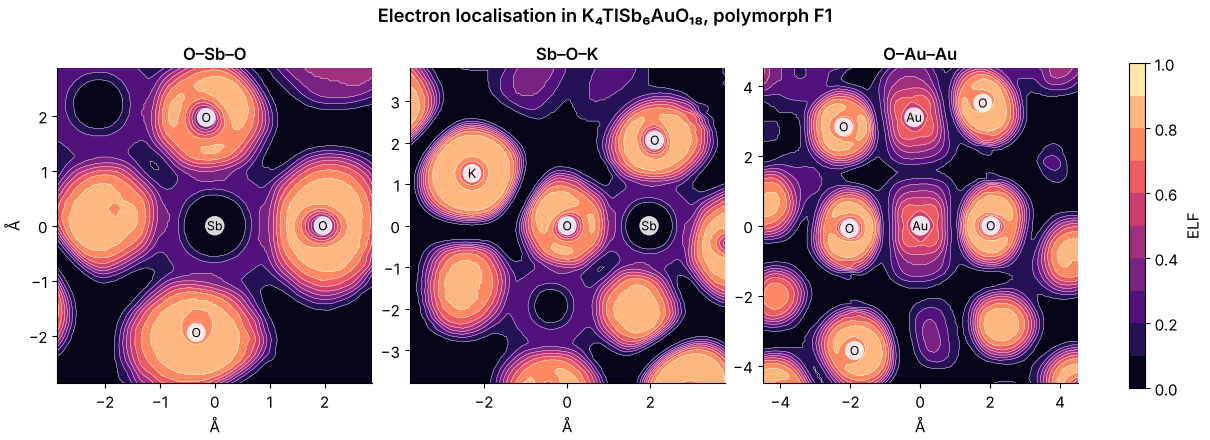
Ordering F1-3 (P1). The electron localisation function of the valence electrons in planes through O–Sb–O, Sb–O–K and O–Au–Au. Atoms within 0.35 Å of a plane are labelled, and values inside their cores mean nothing. Any specks or ragged edges where the density is low are numerical noise.

VASP averages an electron's electrostatic energy in the smooth density over a small sphere round each nucleus. Between atoms of one element, a lower energy tends to bind the core electrons more tightly. It isn't a core level, which also feels exchange and correlation, and the true shape of the atom's own shells inside its sphere. So calculated core levels can split by more or less. These are VASP's values in eV, with the atoms in order of atomic number.

```
 average (electrostatic) potential at core
       1-120.8120       2-119.8470       3-120.1759       4-119.9604       5-119.8254
       6-119.8708       7-119.9367       8-120.0571       9-119.9644      10-119.8128
      11-120.0858      12-119.8479      13-119.8353      14-119.9849      15-119.7314
      16-119.9155      17-120.1504      18-119.8756      19-119.8656      20-119.9169
      21-119.7344      22-120.8865      23-119.8360      24-119.9769      25-120.0551
      26-120.8142      27-119.8965      28-119.9649      29-119.9473      30-120.1658
      31-120.1475      32-119.8800      33-119.9578      34-120.0670      35-119.8949
      36-120.8805      37 -81.1479      38 -81.4081      39 -81.3279      40 -81.5263
      41 -81.4684      42 -81.4037      43 -81.3034      44 -81.4009      45 -89.0861
      46 -89.2232      47 -89.0396      48 -89.1951      49 -89.0443      50 -89.0052
      51 -89.1531      52 -89.0078      53 -89.3618      54 -89.2048      55 -89.2045
      56 -89.1414      57 -94.8279      58 -95.0281      59 -53.8302      60 -53.6982
```

| Site | Energy at the core (eV) | Below the element's mean (eV) | Madelung potential of the Bader charges (V) | Of the nominal charges (V) |
| --- | --- | --- | --- | --- |
| K1 | -81.148 | -0.23 | -9.37 | -12.46 |
| K2 | -81.408 | +0.03 | -9.63 | -13.91 |
| K3 | -81.328 | -0.05 | -9.64 | -13.89 |
| K4 | -81.526 | +0.15 | -9.53 | -13.84 |
| K5 | -81.468 | +0.10 | -9.58 | -13.94 |
| K6 | -81.404 | +0.03 | -9.71 | -14.13 |
| K7 | -81.303 | -0.07 | -8.89 | -11.84 |
| K8 | -81.401 | +0.03 | -9.62 | -13.95 |
| Tl1 | -53.830 | +0.07 | -8.54 | -11.93 |
| Tl2 | -53.698 | -0.07 | -9.12 | -12.50 |
| Sb1 | -89.086 | -0.05 | -29.52 | -47.86 |
| Sb2 | -89.223 | +0.08 | -29.65 | -48.23 |
| Sb3 | -89.040 | -0.10 | -29.47 | -47.87 |
| Sb4 | -89.195 | +0.06 | -29.43 | -48.02 |
| Sb5 | -89.044 | -0.09 | -29.45 | -47.75 |
| Sb6 | -89.005 | -0.13 | -29.55 | -47.96 |
| Sb7 | -89.153 | +0.01 | -29.55 | -48.14 |
| Sb8 | -89.008 | -0.13 | -29.51 | -47.97 |
| Sb9 | -89.362 | +0.22 | -29.76 | -48.55 |
| Sb10 | -89.205 | +0.07 | -29.65 | -48.27 |
| Sb11 | -89.204 | +0.07 | -29.29 | -47.83 |
| Sb12 | -89.141 | 0.00 | -29.66 | -48.28 |
| Au1 | -94.828 | -0.10 | -7.69 | -13.65 |
| Au2 | -95.028 | +0.10 | -7.10 | -13.13 |
| O1 | -120.812 | +0.77 | +14.39 | +25.96 |
| O2 | -119.847 | -0.20 | +15.80 | +26.35 |
| O3 | -120.176 | +0.13 | +16.55 | +27.07 |
| O4 | -119.960 | -0.08 | +16.22 | +25.77 |
| O5 | -119.825 | -0.22 | +16.26 | +25.87 |
| O6 | -119.871 | -0.17 | +16.33 | +25.99 |
| O7 | -119.937 | -0.11 | +16.20 | +25.83 |
| O8 | -120.057 | +0.01 | +16.16 | +25.63 |
| O9 | -119.964 | -0.08 | +16.39 | +25.94 |
| O10 | -119.813 | -0.23 | +16.20 | +26.79 |
| O11 | -120.086 | +0.04 | +15.72 | +26.46 |
| O12 | -119.848 | -0.20 | +16.37 | +26.77 |
| O13 | -119.835 | -0.21 | +15.90 | +26.60 |
| O14 | -119.985 | -0.06 | +15.93 | +26.56 |
| O15 | -119.731 | -0.31 | +15.50 | +26.39 |
| O16 | -119.915 | -0.13 | +16.32 | +25.88 |
| O17 | -120.150 | +0.11 | +16.19 | +25.76 |
| O18 | -119.876 | -0.17 | +16.22 | +25.78 |
| O19 | -119.866 | -0.18 | +16.22 | +25.85 |
| O20 | -119.917 | -0.13 | +16.23 | +25.87 |
| O21 | -119.734 | -0.31 | +16.08 | +25.58 |
| O22 | -120.886 | +0.84 | +14.51 | +26.09 |
| O23 | -119.836 | -0.21 | +16.03 | +26.65 |
| O24 | -119.977 | -0.07 | +16.14 | +26.89 |
| O25 | -120.055 | +0.01 | +16.21 | +26.59 |
| O26 | -120.814 | +0.77 | +14.48 | +26.06 |
| O27 | -119.897 | -0.15 | +15.95 | +26.78 |
| O28 | -119.965 | -0.08 | +16.31 | +25.99 |
| O29 | -119.947 | -0.10 | +16.35 | +25.98 |
| O30 | -120.166 | +0.12 | +16.31 | +25.95 |
| O31 | -120.147 | +0.10 | +16.19 | +25.84 |
| O32 | -119.880 | -0.16 | +16.25 | +25.85 |
| O33 | -119.958 | -0.09 | +16.16 | +25.63 |
| O34 | -120.067 | +0.02 | +16.42 | +26.91 |
| O35 | -119.895 | -0.15 | +16.25 | +27.14 |
| O36 | -120.880 | +0.84 | +14.58 | +26.13 |

The Madelung potentials are Ewald sums over point charges at the other nuclei. A higher one binds electrons more tightly, but it leaves out the atom's own charge and the shapes of its neighbours, so it need not follow small shifts. Their energy, E = ½ Σ qV, is -15.57 eV per atom with the Bader charges and -41.08 with the nominal ones.

### Means over the orderings

The weights are scaled to add to one: 0.708 and 0.292. The spread is the weighted standard deviation.

| Element | Bader charge (e) | Spread between orderings (e) | Volume (Å³) |
| --- | --- | --- | --- |
| K | +0.863 | 0.000 | 18.72 |
| Tl | +0.800 | 0.001 | 27.15 |
| Sb | +2.986 | 0.000 | 9.48 |
| Au | +0.442 | 0.000 | 26.98 |
| O | -1.256 | 0.000 | 15.51 |

| Pair | Distance (Å) | Least density (e/Å³) | Orderings that have it |
| --- | --- | --- | --- |
| Sb–O | 2.006 | 0.813 | F1-14 (P1) and F1-3 (P1) |
| Au–O | 2.027 | 0.792 | F1-14 (P1) and F1-3 (P1) |
| Tl–Au | 3.079 | 0.192 | F1-14 (P1) and F1-3 (P1) |
| Au–Au | 3.104 | 0.179 | F1-14 (P1) and F1-3 (P1) |
| K–O | 2.727 | 0.121 | F1-14 (P1) and F1-3 (P1) |
| K–Tl | 3.519 | 0.045 | F1-14 (P1) and F1-3 (P1) |
| K–Au | 3.528 | 0.048 | F1-14 (P1) and F1-3 (P1) |
| K–K | 3.243 | 0.037 | F1-14 (P1) and F1-3 (P1) |
| Tl–O | 2.686 | 0.195 | F1-3 (P1) |
| Tl–Tl | 3.395 | 0.100 | F1-3 (P1) |

## Elastic constants of K4TlSb6AuO18, polymorph F1

The elastic tensor says how hard the crystal is to deform in each way, and so whether it is mechanically stable, how stiff a polycrystal or a film of it would be, and how fast sound travels in it. It is found here by straining the cell a little, relaxing the atoms and reading the stress.

This polymorph has several orderings, and the values are for one of them: F1-14, 60 atoms in P1, standing for 64% of the weight at 300 K.

### The set-up

The calculations are in VASP, with the projector augmented-wave method, plane waves up to 600 eV and r²SCAN+rVV10. The cell has 60 atoms, and its k-mesh is 2×2×2, centred on Γ. There is no spin polarisation or spin–orbit coupling. Every distorted cell keeps that mesh and the same Fourier grids, of which the finer is 144×144×192, so that the errors of the grids cancel between cells. VASP calculates one fixed geometry at a time, which is called a point, and a quasi-Newton optimiser outside it moves the atoms between points, with a first guess at the curvatures that it corrects as it goes. The first point of a run starts from rough orbitals in PBE.

These settings move the minimum a little, so the cell was relaxed again, from where an earlier relaxation had ended, and then the atoms alone. The points' volumes were 930.48, 912.41, 930.81, 930.81, 930.81, 930.81, 930.81, 930.81, 930.81, 930.81, 930.81, 930.81, 930.81, 930.81, 930.81, 930.81, 930.81 and 930.81 Å³. The second is a deliberate change, which tests the stress against the energy. A soft crystal's stress depends strongly on where its atoms sit, so the limit on forces is 3 meV/Å, or 6 after eight points. A relaxation that never meets its limits ends by calculating its best geometry again. VASP's input for the last of these points was:

```
ENCUT = 600
PREC = Normal
LASPH = True
GGA_COMPAT = False
LMAXMIX = 6
LREAL = False
ISIF = 2
ALGO = Normal
EDIFF = 3e-06
NELM = 100
NELMIN = 14
NBANDS = 322
ISMEAR = 0
SIGMA = 0.03
NGXF = 144
NGYF = 144
NGZF = 192
NGX = 60
NGY = 60
NGZ = 80
AMIX = 0.4
AMIX_MAG = 0.6
BMIX_MAG = 0.3
AMIN = 0.1
METAGGA = R2SCAN
LUSE_VDW = True
IVDW_NL = 2
BPARAM = 11.95
CPARAM = 0.0093
```

The run was last resumed at point 17, which starts the electrons afresh. There they settled in these cycles, whose columns are the step, the energy in eV, its change, the change of the band energy, the number of evaluations, and the residuals of the orbitals and of the density:

```
DAV:   1    -0.879008994849E+03   -0.87901E+03   -0.17495E+01 10032   0.455E+01    0.906E+00
DAV:   2    -0.878087800590E+03    0.92119E+00   -0.28018E+00  9888   0.310E+01    0.481E+00
DAV:   3    -0.878040930225E+03    0.46870E-01   -0.15635E+00 10368   0.112E+01    0.235E+00
DAV:   4    -0.878050859558E+03   -0.99293E-02   -0.30664E-01 10368   0.607E+00    0.205E+00
DAV:   5    -0.878057366107E+03   -0.65065E-02   -0.48970E-02 10368   0.182E+00    0.795E-01
DAV:   6    -0.878055821581E+03    0.15445E-02   -0.14541E-02 10128   0.123E+00    0.454E-01
DAV:   7    -0.878055317478E+03    0.50410E-03   -0.64514E-03 10368   0.579E-01    0.158E-01
DAV:   8    -0.878055463065E+03   -0.14559E-03   -0.12498E-03 10192   0.307E-01    0.715E-02
DAV:   9    -0.878055476635E+03   -0.13571E-04   -0.56533E-04  9616   0.237E-01    0.357E-02
DAV:  10    -0.878055493760E+03   -0.17125E-04   -0.19047E-04  9192   0.113E-01    0.229E-02
DAV:  11    -0.878055504459E+03   -0.10698E-04   -0.67897E-05  6240   0.629E-02    0.648E-03
DAV:  12    -0.878055506780E+03   -0.23212E-05   -0.25304E-05  5864   0.520E-02    0.729E-03
DAV:  13    -0.878055506780E+03    0.27649E-09   -0.71910E-06  4648   0.323E-02    0.493E-03
DAV:  14    -0.878055506774E+03    0.61700E-08   -0.28532E-06  4064   0.252E-02
```

For each point the next listing has VASP's last cycle, its energy in eV and its stress, and then the largest force. The stress is in kbar, in the order xx, yy, zz, xy, yz, zx, and is positive in compression. Below, stresses are multiplied by −0.1, to be in GPa and positive in tension, and are put in the order xx, yy, zz, yz, xz, xy.

```
point 1
DAV:  13    -0.878055319146E+03   -0.79112E-06   -0.68014E-06  4480   0.350E-02
   1 F= -.87805532E+03 E0= -.87805532E+03  d E =-.668885E-42
  in kB      -1.69662    -1.64846    -1.72841    -0.02794     0.02038     0.01843
  largest force 10.2 meV/Å
point 2
DAV:  16    -0.877965068070E+03    0.50743E-07   -0.27156E-06  4152   0.315E-02
   1 F= -.87796507E+03 E0= -.87796507E+03  d E =-.129906E-37
  in kB      13.71166    13.63844    13.47926    -0.09192     0.04513    -0.00806
  largest force 20.7 meV/Å
point 3
DAV:  14    -0.878055504642E+03   -0.18880E-05   -0.13270E-05  5064   0.408E-02
   1 F= -.87805550E+03 E0= -.87805550E+03  d E =-.747429E-17
  in kB      -1.98047    -1.98924    -1.99045    -0.00979    -0.00238     0.00651
  largest force 11.6 meV/Å
point 4
DAV:   5    -0.878055507127E+03   -0.27999E-06   -0.14820E-06  3840   0.154E-02
   1 F= -.87805551E+03 E0= -.87805551E+03  d E =-.828586E-15
  in kB      -1.96967    -1.97873    -1.98877    -0.00971    -0.00289     0.00607
  largest force 7.1 meV/Å
point 5
DAV:   8    -0.878055484392E+03   -0.10170E-05   -0.17743E-05  4848   0.460E-02
   1 F= -.87805548E+03 E0= -.87805548E+03  d E =-.132392E-12
  in kB      -2.00670    -2.01767    -1.96713    -0.01590    -0.03302    -0.00953
  largest force 8.1 meV/Å
point 6
DAV:  14    -0.878042465872E+03   -0.54523E-06   -0.17519E-05  5448   0.374E-02
   1 F= -.87804247E+03 E0= -.87804247E+03  d E =-.288047-124
  in kB      -2.96387    -3.00550    -2.46653    -0.19554    -0.68572    -0.24034
  largest force 120.0 meV/Å
point 7
DAV:  14    -0.878055427132E+03   -0.17390E-05   -0.16575E-05  5464   0.370E-02
   1 F= -.87805543E+03 E0= -.87805543E+03  d E =-.424324-119
  in kB      -2.02237    -2.03585    -1.97605    -0.02313    -0.05643    -0.01910
  largest force 10.7 meV/Å
point 8
DAV:  14    -0.878055468099E+03   -0.97731E-07   -0.14004E-06  3456   0.203E-02
   1 F= -.87805547E+03 E0= -.87805547E+03  d E =-.735960-115
  in kB      -2.00537    -2.01681    -1.98154    -0.01972    -0.04959    -0.01711
  largest force 8.2 meV/Å
point 9
DAV:  14    -0.878052519139E+03    0.11697E-06   -0.26025E-06  4032   0.270E-02
   1 F= -.87805252E+03 E0= -.87805252E+03  d E =-.299934-111
  in kB      -1.42015    -1.36577    -1.88656     0.05277     0.24946     0.03684
  largest force 55.6 meV/Å
point 10
DAV:  14    -0.878055414973E+03   -0.13003E-06   -0.20868E-06  3960   0.249E-02
   1 F= -.87805541E+03 E0= -.87805541E+03  d E =-.866187-108
  in kB      -1.86981    -1.86343    -1.93723     0.00231     0.04066     0.00945
  largest force 17.9 meV/Å
point 11
DAV:  14    -0.878055498819E+03   -0.10485E-06   -0.11631E-06  3456   0.148E-02
   1 F= -.87805550E+03 E0= -.87805550E+03  d E =-.366218-104
  in kB      -1.90092    -1.91691    -1.92045    -0.00240     0.00340    -0.00679
  largest force 9.8 meV/Å
point 12
DAV:  14    -0.878055484169E+03   -0.67907E-07   -0.95443E-07  3024   0.173E-02
   1 F= -.87805548E+03 E0= -.87805548E+03  d E =-.147793-101
  in kB      -1.90337    -1.91880    -1.91593    -0.01275     0.01947    -0.00202
  largest force 23.1 meV/Å
point 13
DAV:  14    -0.878055474429E+03   -0.67768E-07   -0.95876E-07  3048   0.160E-02
   1 F= -.87805547E+03 E0= -.87805547E+03  d E =-.656977-100
  in kB      -1.92089    -1.91575    -1.93515    -0.00270     0.02757    -0.00488
  largest force 25.8 meV/Å
point 14
DAV:  14    -0.878055494147E+03   -0.65549E-07   -0.91017E-07  3024   0.129E-02
   1 F= -.87805549E+03 E0= -.87805549E+03  d E =-.147172E-98
  in kB      -1.93426    -1.92411    -1.94867     0.00009     0.00594    -0.01159
  largest force 19.1 meV/Å
point 15
DAV:  14    -0.878055497045E+03   -0.97447E-07   -0.98528E-07  3000   0.159E-02
   1 F= -.87805550E+03 E0= -.87805550E+03  d E =-.113675E-96
  in kB      -1.93627    -1.95449    -1.95860    -0.01202     0.00981    -0.00456
  largest force 23.7 meV/Å
point 16
DAV:  14    -0.878055503510E+03   -0.11046E-06   -0.10991E-06  2904   0.142E-02
   1 F= -.87805550E+03 E0= -.87805550E+03  d E =-.767899E-96
  in kB      -1.93291    -1.95465    -1.92974    -0.00957     0.00830    -0.00327
  largest force 28.6 meV/Å
point 17
DAV:  14    -0.878055506774E+03    0.61700E-08   -0.28532E-06  4064   0.252E-02
   1 F= -.87805551E+03 E0= -.87805551E+03  d E =-.123979E-41
  in kB      -1.97490    -1.97745    -1.96453    -0.00923    -0.00392     0.00244
  largest force 1.9 meV/Å
point 18
DAV:  14    -0.878055509030E+03   -0.48858E-07   -0.54388E-07  3840   0.123E-02
   1 F= -.87805551E+03 E0= -.87805551E+03  d E =-.364861E-32
  in kB      -1.97255    -1.97662    -1.96578    -0.00898    -0.00307     0.00180
  largest force 2.7 meV/Å
```

The last point's cell, and its atoms' positions in Å and forces in eV/Å, follow. The atoms are in the order 36 O, 8 K, 12 Sb, 2 Au and 2 Tl.

```
  volume of cell :      930.81
      direct lattice vectors                 reciprocal lattice vectors
     9.287027900  0.000000600  0.000298300     0.107677893 -0.061694726 -0.025332253
     4.629482600  8.079935500  0.000139000    -0.000000041  0.123763370  0.001031429
     2.859045000 -0.103376600 12.404491900    -0.000002589  0.000000097  0.080616556

 POSITION                                       TOTAL-FORCE (eV/Angst)
 -----------------------------------------------------------------------------------
      7.55978      6.94312     10.34868         0.000396      0.000263      0.000728
     11.09559      1.54602     10.31722         0.000346      0.000108      0.000583
     13.98157      7.35148     10.29822         0.000072     -0.000220      0.000457
      9.65602      0.98772      4.30367        -0.000162     -0.000153      0.000244
     10.60465      3.66619      4.32839         0.000469      0.000775     -0.000172
      7.83469      3.14531      4.37237         0.000046     -0.000521      0.000370
      2.88827      0.96612      8.07380        -0.000730     -0.000121     -0.000685
      6.55664      6.35025      8.12198        -0.000871      0.000000     -0.000432
      9.32384      0.44303      8.04872        -0.000297      0.000249     -0.000297
      9.58697      4.27678      2.07697        -0.000586     -0.000532      0.000286
     10.66784      1.57632      2.04093         0.000050      0.000277     -0.000459
      7.78362      2.01668      2.10402        -0.000028      0.000206     -0.000651
      7.53943      1.54965     10.36309        -0.000308      0.000247      0.000251
      6.47231      4.23206     10.34955        -0.000122      0.000327     -0.000615
      4.70969      2.00314     10.36932        -0.000332     -0.000180      0.000300
      5.00521      3.70886      4.37346        -0.000717      0.000011     -0.000189
      5.92235      6.38478      4.20898        -0.000219     -0.000866      0.000297
     12.46322      5.86837      4.30185        -0.000352      0.000379     -0.000439
      7.46749      3.66698      8.06883         0.000563     -0.000736      0.000461
      6.54692      0.96208      8.07398        -0.000499     -0.000762      0.000026
      4.67803      3.12093      8.07022         0.000141      0.000064     -0.000066
      4.92010      6.95328      1.97909         0.000255      0.000172     -0.000278
      5.99977      4.22036      2.09416         0.000644     -0.000145      0.000133
     12.42054      4.62580      2.07160         0.000002      0.000883     -0.000430
     12.21067      4.29308     10.27480        -0.000835     -0.000259      0.000024
     11.08721      6.92430     10.33847         0.000995     -0.000696      0.001075
      9.35628      4.62971     10.28521         0.000130      0.001307      0.000611
      9.62556      6.37653      4.30419         0.000855     -0.000273      0.000599
      5.92969      0.97279      4.37458        -0.000044     -0.000175      0.000087
      3.17838      0.40243      4.23353        -0.000449     -0.000138      0.000333
     12.09193      6.40556      8.09633         0.000372      0.000227      0.000123
     11.21533      3.62469      8.04204         0.000483      0.000313     -0.000139
      9.29983      5.82045      8.04360         0.000090     -0.000257     -0.000191
      4.98873      1.57303      2.08559         0.000584     -0.000256     -0.000961
     10.70181      6.96018      2.06171        -0.001404     -0.000142     -0.000936
      7.80246      7.38792      1.96216         0.000248     -0.000180     -0.001025
      3.15444      2.52924      5.73223         0.000140      0.000394      0.000558
      9.32315      2.61701      6.64346        -0.000616     -0.000019     -0.001496
      4.66149      5.27671      6.68234        -0.000022     -0.000483     -0.000450
      3.20230      2.50760      0.35881         0.000156      0.000745     -0.000349
      7.74391      5.32396      5.71509         0.000633     -0.000530      0.000100
      9.35247      7.96361      6.64372         0.000293      0.000243      0.000503
      6.68649      0.89585      0.05397        -0.000121      0.001500     -0.000051
     12.45394      7.99391      5.73545        -0.000288      0.000269      0.000604
      6.25998      2.60628      3.27628        -0.000001      0.000086      0.001104
     10.89237     -0.06943      9.16770         0.000289     -0.000661     -0.000970
      9.36138      2.61346      3.15580         0.000794      0.000140      0.001179
      7.78844     -0.06208      9.23876         0.000057      0.000005      0.000525
     10.89483      5.29637      3.19659         0.000250     -0.001449      0.001054
      6.22812      2.58039      9.20745         0.000270      0.000236     -0.000106
      4.67661      5.25724      3.12953         0.000390     -0.000593     -0.000453
     12.44770      2.57546      9.26785         0.000545      0.000095     -0.000309
      6.22446      8.02626      3.13321         0.000184     -0.000148      0.001420
     10.86364      5.24218      9.13517        -0.000258     -0.000148     -0.000828
      9.39683      7.98455      3.13516        -0.000677      0.000765      0.000451
      7.79006      5.23909      9.24804        -0.000007     -0.000184     -0.000086
      7.70446      6.90968     12.36406         0.000693      0.000483      0.000248
     10.80601      7.09253     12.34276        -0.002066      0.000645     -0.001665
      7.72179      4.21680      0.21992        -0.000296     -0.000702     -0.000419
     13.96958      5.37459     11.90824         0.000871      0.000115      0.000414
 -----------------------------------------------------------------------------------
    total drift:                                0.004763      0.002885     -0.004120
```

This is the unstrained structure of polymorph F1. Reduced by its symmetry, with the conventional cell in Å and degrees and one atom of each site, it is:

```
P1; a 9.287, b 9.312, c 12.730, α 84.0, β 77.0, γ 60.2
K 0.038 0.319 0.462
K 0.674 0.331 0.536
K 0.007 0.660 0.539
K 0.181 0.311 0.029
K 0.361 0.665 0.461
K 0.347 0.992 0.536
K 0.663 0.111 0.004
K 0.703 0.995 0.462
Tl 0.566 0.522 0.018
Tl 0.871 0.677 0.960
Sb 0.430 0.326 0.264
Sb 0.945 0.001 0.739
Sb 0.767 0.327 0.254
Sb 0.608 0.002 0.745
Sb 0.765 0.659 0.258
Sb 0.278 0.329 0.742
Sb 0.100 0.654 0.252
Sb 0.947 0.328 0.747
Sb 0.096 0.997 0.253
Sb 0.615 0.658 0.736
Sb 0.440 0.991 0.253
Sb 0.281 0.658 0.746
Au 0.090 0.868 0.997
Au 0.413 0.891 0.995
O 0.124 0.870 0.834
O 0.838 0.202 0.832
O 0.791 0.920 0.830
O 0.870 0.127 0.347
O 0.806 0.458 0.349
O 0.539 0.394 0.352
O 0.047 0.128 0.651
O 0.108 0.794 0.655
O 0.773 0.063 0.649
O 0.716 0.531 0.167
O 0.000 0.197 0.165
O 0.660 0.252 0.170
O 0.454 0.202 0.835
O 0.174 0.534 0.834
O 0.121 0.259 0.836
O 0.199 0.464 0.353
O 0.137 0.795 0.339
O 0.871 0.731 0.347
O 0.373 0.462 0.650
O 0.441 0.127 0.651
O 0.107 0.395 0.651
O 0.051 0.863 0.160
O 0.333 0.524 0.169
O 0.000 0.575 0.167
O 0.790 0.542 0.828
O 0.505 0.868 0.833
O 0.461 0.584 0.829
O 0.534 0.794 0.347
O 0.468 0.125 0.353
O 0.210 0.054 0.341
O 0.702 0.801 0.653
O 0.780 0.457 0.648
O 0.439 0.729 0.648
O 0.387 0.197 0.168
O 0.671 0.864 0.166
O 0.335 0.916 0.158
K has 6 O at 2.56–3.06 Å; Tl has 5 O at 2.55–3.01 Å; Sb has 6 O at 1.97–2.08 Å; Au has 2 O at 2.02–2.04 Å.
```

Tensors and directions refer to the frame that has x along a and y in the plane of a and b. In it the conventional cell's vectors, in Å, are:

```
a = 9.2870 0.0000 0.0003
b = 4.6295 8.0799 0.0001
c = 2.8590 -0.1034 12.4045
```

### The strained cells

Hooke's law in Voigt's notation is σ = C ε, where the indices 1 to 6 stand for xx, yy, zz, yz, xz and xy, and a shear is the engineering strain, twice the tensor's entry. The symmetry of this cell leaves 21 independent constants. Each strain gives six stresses, and 6 strains fix them all. Each is taken with both signs, and half the difference of the two stresses is used, which cancels the stress at rest and the term of second order. In each run the first point has the atoms carried along by the strain, and the later ones relax them at a fixed cell. The last geometry is calculated again, from its own orbitals, since the stress settles later than the energy. The forces' change between such repeats is their noise, and can take them a little over the limit.

Strain 1 is ε₁ = 1%.

```
point 1
DAV:  13    -0.877985907078E+03    0.57688E-06   -0.18456E-05  5568   0.436E-02
   1 F= -.87798591E+03 E0= -.87798591E+03  d E =-.374793E-33
  in kB     -25.83731    -9.46913    -9.02070     0.06069     0.02979     0.05518
  largest force 246.5 meV/Å
point 2
DAV:  12    -0.878007069863E+03   -0.36067E-07   -0.17683E-05  5536   0.435E-02
   1 F= -.87800707E+03 E0= -.87800707E+03  d E =-.945183E-30
  in kB     -18.18049    -9.89231    -5.00150     0.08799     0.08841     0.24248
  largest force 8.6 meV/Å
point 3
DAV:   8    -0.878007172057E+03    0.19935E-05   -0.14997E-05  5448   0.378E-02
   1 F= -.87800717E+03 E0= -.87800717E+03  d E =-.496856E-18
  in kB     -18.27076   -10.00683    -4.98627     0.10091     0.08843     0.24076
  largest force 9.3 meV/Å
point 4
DAV:   8    -0.878007187243E+03   -0.10487E-06   -0.16118E-05  5336   0.466E-02
   1 F= -.87800719E+03 E0= -.87800719E+03  d E =-.168453E-12
  in kB     -18.55699   -10.04497    -5.08606     0.10161     0.07652     0.22627
  largest force 7.0 meV/Å
point 5
DAV:  14    -0.878007117821E+03   -0.89145E-07   -0.12248E-06  3456   0.162E-02
   1 F= -.87800712E+03 E0= -.87800712E+03  d E =-.375758-120
  in kB     -18.64488    -9.96814    -5.18606     0.09776     0.05290     0.20493
  largest force 15.3 meV/Å
point 6
DAV:  14    -0.878007171299E+03   -0.13478E-06   -0.14730E-06  3312   0.149E-02
   1 F= -.87800717E+03 E0= -.87800717E+03  d E =-.861763-112
  in kB     -18.51794    -9.90321    -5.12812     0.10877     0.09609     0.19646
  largest force 8.3 meV/Å
point 7
DAV:  14    -0.878007096691E+03   -0.18896E-06   -0.22234E-06  3768   0.256E-02
   1 F= -.87800710E+03 E0= -.87800710E+03  d E =-.678232-106
  in kB     -18.32527    -9.97779    -4.90409     0.07172     0.04945     0.21604
  largest force 18.7 meV/Å
point 8
DAV:  14    -0.878007237602E+03   -0.14140E-06   -0.20475E-06  3456   0.238E-02
   1 F= -.87800724E+03 E0= -.87800724E+03  d E =-.926077-103
  in kB     -18.47392    -9.96501    -5.02363     0.09311     0.08797     0.23417
  largest force 15.5 meV/Å
point 9
DAV:  14    -0.878007164059E+03   -0.12323E-06   -0.18340E-06  3432   0.183E-02
   1 F= -.87800716E+03 E0= -.87800716E+03  d E =-.227419E-99
  in kB     -18.46667    -9.97729    -5.06495     0.08678     0.06816     0.19532
  largest force 13.8 meV/Å
point 10
DAV:  14    -0.878007089276E+03   -0.13762E-06   -0.19382E-06  3768   0.238E-02
   1 F= -.87800709E+03 E0= -.87800709E+03  d E =-.289914E-96
  in kB     -18.40568    -9.98943    -4.98783     0.06660     0.04261     0.24871
  largest force 15.7 meV/Å
point 11
DAV:  14    -0.878007221119E+03   -0.11500E-06   -0.14718E-06  3456   0.229E-02
   1 F= -.87800722E+03 E0= -.87800722E+03  d E =-.953344E-94
  in kB     -18.47719    -9.99424    -5.03133     0.08520     0.06864     0.22453
  largest force 13.7 meV/Å
point 12
DAV:  14    -0.878007197325E+03   -0.11385E-06   -0.11416E-06  3024   0.129E-02
   1 F= -.87800720E+03 E0= -.87800720E+03  d E =-.259002E-91
  in kB     -18.49822    -9.98300    -5.03304     0.08048     0.05363     0.23509
  largest force 20.4 meV/Å
point 13
DAV:  14    -0.878007221755E+03   -0.73611E-07   -0.90555E-07  3048   0.139E-02
   1 F= -.87800722E+03 E0= -.87800722E+03  d E =-.404993E-89
  in kB     -18.48121    -9.99216    -5.02315     0.08487     0.06381     0.23161
  largest force 22.3 meV/Å
point 14
DAV:  14    -0.878007208884E+03   -0.87210E-07   -0.97256E-07  3120   0.168E-02
   1 F= -.87800721E+03 E0= -.87800721E+03  d E =-.118978E-87
  in kB     -18.48308    -9.98820    -5.04329     0.07135     0.06909     0.23220
  largest force 25.2 meV/Å
point 15
DAV:  14    -0.878007225228E+03   -0.73604E-07   -0.87420E-07  3072   0.118E-02
   1 F= -.87800723E+03 E0= -.87800723E+03  d E =-.750419E-86
  in kB     -18.49528    -9.97695    -5.08264     0.08203     0.05720     0.22062
  largest force 17.9 meV/Å
point 16
DAV:  14    -0.878007185321E+03    0.60616E-07   -0.28585E-06  4096   0.265E-02
   1 F= -.87800719E+03 E0= -.87800719E+03  d E =-.197430E-42
  in kB     -18.58792   -10.07524    -5.11006     0.10290     0.07766     0.22568
  largest force 5.6 meV/Å
point 17
DAV:  14    -0.878007187521E+03   -0.76718E-07   -0.54589E-07  3840   0.114E-02
   1 F= -.87800719E+03 E0= -.87800719E+03  d E =-.649794E-29
  in kB     -18.57761   -10.06589    -5.10262     0.10327     0.07717     0.22535
  largest force 5.3 meV/Å
```

The last point's cell, positions and forces are:

```
  volume of cell :      940.12
      direct lattice vectors                 reciprocal lattice vectors
     9.379898200  0.000000600  0.000298300     0.106611775 -0.061694726 -0.025332253
     4.675777400  8.079935500  0.000139000    -0.000000041  0.123763370  0.001031429
     2.887635400 -0.103376600 12.404491900    -0.000002564  0.000000097  0.080616556

 POSITION                                       TOTAL-FORCE (eV/Angst)
 -----------------------------------------------------------------------------------
      7.62938      6.93819     10.34857        -0.003429     -0.000618     -0.000937
     11.22185      1.54164     10.31572         0.000947     -0.001869      0.000554
     14.12563      7.35422     10.29520         0.000693     -0.001205      0.003553
      9.75543      0.98756      4.30501         0.001277      0.001382     -0.000421
     10.69634      3.66690      4.32920        -0.002197      0.001816     -0.001702
      7.90750      3.13876      4.37523         0.001436      0.001992      0.002680
      2.91247      0.96402      8.07214        -0.001556      0.000698     -0.000255
      6.63711      6.34811      8.12177         0.002601      0.001096      0.003114
      9.42139      0.43554      8.04788        -0.001111      0.000737     -0.001560
      9.68716      4.27529      2.07796         0.002862     -0.002090     -0.001385
     10.76096      1.57743      2.04452        -0.001845     -0.001721      0.000053
      7.85664      2.02442      2.10718        -0.000930     -0.000523     -0.002434
      7.60789      1.54615     10.36101        -0.001337     -0.001247     -0.000475
      6.54968      4.22950     10.34612         0.001566     -0.000576      0.000797
      4.76214      2.00853     10.36629         0.001003     -0.000281      0.002133
      5.05716      3.70883      4.37376         0.000626      0.001378     -0.000542
      5.96676      6.38477      4.20926        -0.003458      0.001497     -0.002626
     12.58273      5.86356      4.30041         0.001255      0.001725      0.002595
      7.53936      3.66462      8.06784        -0.001758      0.001496      0.000792
      6.62631      0.95978      8.07240         0.003315      0.001680      0.002012
      4.72851      3.11232      8.06857         0.000251      0.002587     -0.001290
      4.97787      6.95139      1.97823         0.001974     -0.001105      0.000120
      6.04644      4.22058      2.09600        -0.002284     -0.002476     -0.000875
     12.54020      4.62939      2.07376        -0.000146     -0.000873     -0.003359
     12.32369      4.28681     10.27828        -0.001258     -0.002227      0.001630
     11.21361      6.92110     10.33909         0.002863     -0.001710     -0.000472
      9.45435      4.63111     10.28426         0.000221     -0.001273      0.002933
      9.72625      6.37701      4.30389         0.001307      0.001213      0.000358
      5.97557      0.97283      4.37408        -0.003275      0.001697     -0.002203
      3.20586      0.39444      4.23219         0.001194      0.000233      0.000810
     12.20996      6.40189      8.09855        -0.000408      0.001146      0.001601
     11.34136      3.62316      8.04292         0.002755      0.002134      0.001982
      9.39867      5.81066      8.04361        -0.000574      0.001942     -0.002218
      5.04559      1.57258      2.08561         0.002928     -0.001985     -0.000795
     10.79206      6.95819      2.06031        -0.003036     -0.001659     -0.001674
      7.87573      7.39977      1.96006        -0.000258      0.000441     -0.002480
      3.17834      2.54005      5.72102         0.001511     -0.000914      0.000491
      9.42454      2.63049      6.65523        -0.002964     -0.003702     -0.000985
      4.71608      5.28709      6.69283        -0.000524      0.000795      0.001483
      3.23117      2.49876      0.36983        -0.000144      0.000601     -0.000259
      7.81694      5.33696      5.70295         0.000097     -0.000483      0.000271
      9.45329      7.97338      6.65662        -0.001374     -0.000969      0.000096
      6.75705      0.89888      0.05513         0.000779     -0.002142     -0.001154
     12.56996      8.00725      5.72341         0.002196     -0.002021      0.001582
      6.32254      2.60736      3.27854         0.004089      0.000091     -0.001693
     11.00100     -0.07177      9.16529        -0.004355      0.001470      0.000855
      9.44441      2.61319      3.15834        -0.000328      0.000498     -0.000826
      7.87617     -0.06403      9.23679        -0.000763      0.000318      0.000706
     11.00366      5.29588      3.19627         0.005192      0.000834      0.000648
      6.28977      2.57838      9.20440        -0.005163      0.000659     -0.000079
      4.71285      5.25639      3.12974         0.000418     -0.000302     -0.000920
     12.58194      2.57199      9.26683         0.001390      0.000384     -0.001399
      6.28651      8.02669      3.13504         0.002466     -0.000429      0.000447
     10.97190      5.23889      9.13675        -0.004015      0.001183      0.000130
      9.48133      7.98423      3.13458         0.002281     -0.001286     -0.000209
      7.87902      5.23520      9.24771        -0.001138      0.000094     -0.000205
      7.78436      6.90750     12.36335        -0.003711      0.001626     -0.001759
     10.91527      7.09780     12.34086         0.000400     -0.001779      0.001084
      7.79586      4.23298      0.23216        -0.000189      0.001932      0.002087
     14.11109      5.36259     11.89240         0.001634      0.000089     -0.000401
 -----------------------------------------------------------------------------------
    total drift:                                0.002791     -0.001986     -0.007319
```

Strain 1 reversed is ε₁ = −1%.

```
point 1
DAV:  12    -0.877982694059E+03   -0.21565E-05   -0.22365E-05  5800   0.439E-02
   1 F= -.87798269E+03 E0= -.87798269E+03  d E =-.695630E-63
  in kB      23.18625     5.68056     5.47088    -0.08075    -0.03869    -0.04809
  largest force 269.0 meV/Å
point 2
DAV:  12    -0.878006303929E+03   -0.19602E-05   -0.26611E-05  5712   0.491E-02
   1 F= -.87800630E+03 E0= -.87800630E+03  d E =-.618748E-24
  in kB      14.55513     6.14663     1.39218    -0.11597    -0.14853    -0.20955
  largest force 17.6 meV/Å
point 3
DAV:  10    -0.878006555953E+03    0.96268E-07   -0.68122E-06  4632   0.301E-02
   1 F= -.87800656E+03 E0= -.87800656E+03  d E =-.351837E-35
  in kB      14.79079     6.59345     1.34744    -0.10186    -0.11672    -0.23191
  largest force 19.4 meV/Å
point 4
DAV:   9    -0.878006571119E+03   -0.19787E-05   -0.24419E-05  5904   0.523E-02
   1 F= -.87800657E+03 E0= -.87800657E+03  d E =-.272845E-24
  in kB      14.87263     6.56788     1.38796    -0.09806    -0.09318    -0.28443
  largest force 20.6 meV/Å
point 5
DAV:  14    -0.878006336091E+03   -0.59415E-07   -0.13373E-06  3840   0.201E-02
   1 F= -.87800634E+03 E0= -.87800634E+03  d E =-.107036E-15
  in kB      14.65805     6.28434     1.41424    -0.13238    -0.13804    -0.18095
  largest force 14.2 meV/Å
point 6
DAV:  14    -0.878006646724E+03   -0.12520E-06   -0.19629E-06  3648   0.226E-02
   1 F= -.87800665E+03 E0= -.87800665E+03  d E =-.251068E-12
  in kB      14.83377     6.43197     1.39621    -0.10263    -0.08683    -0.23591
  largest force 14.6 meV/Å
point 7
DAV:  14    -0.878006465569E+03   -0.10444E-06   -0.14639E-06  3624   0.187E-02
   1 F= -.87800647E+03 E0= -.87800647E+03  d E =-.755361-126
  in kB      14.78943     6.39226     1.35850    -0.12781    -0.15009    -0.21962
  largest force 21.4 meV/Å
point 8
DAV:  14    -0.878006600003E+03   -0.47266E-06   -0.46308E-06  3552   0.139E-02
   1 F= -.87800660E+03 E0= -.87800660E+03  d E =-.846367-121
  in kB      14.82641     6.47093     1.38503    -0.10827    -0.10645    -0.22818
  largest force 7.2 meV/Å
point 9
DAV:  14    -0.878006417816E+03   -0.13045E-06   -0.15404E-06  3456   0.200E-02
   1 F= -.87800642E+03 E0= -.87800642E+03  d E =-.597824-118
  in kB      14.79642     6.48221     1.35154    -0.14617    -0.16939    -0.23373
  largest force 8.0 meV/Å
point 10
DAV:  14    -0.878006507562E+03   -0.16549E-06   -0.16731E-06  3096   0.180E-02
   1 F= -.87800651E+03 E0= -.87800651E+03  d E =-.891538-116
  in kB      14.82327     6.48280     1.38273    -0.12430    -0.16216    -0.21715
  largest force 15.8 meV/Å
point 11
DAV:  14    -0.878006558477E+03   -0.97425E-07   -0.11240E-06  3048   0.195E-02
   1 F= -.87800656E+03 E0= -.87800656E+03  d E =-.289540-114
  in kB      14.83003     6.47341     1.36095    -0.12787    -0.12956    -0.22020
  largest force 6.1 meV/Å
point 12
DAV:  14    -0.878006553601E+03   -0.79483E-07   -0.90793E-07  3144   0.182E-02
   1 F= -.87800655E+03 E0= -.87800655E+03  d E =-.985360-113
  in kB      14.83596     6.47009     1.36259    -0.12506    -0.15042    -0.22255
  largest force 20.3 meV/Å
point 13
DAV:  14    -0.878006550460E+03   -0.65702E-07   -0.83341E-07  3048   0.129E-02
   1 F= -.87800655E+03 E0= -.87800655E+03  d E =-.111626-111
  in kB      14.83737     6.47915     1.39054    -0.11817    -0.15136    -0.22585
  largest force 20.9 meV/Å
point 14
DAV:  34    -0.878006653217E+03   -0.44949E-06   -0.16107E-06  3936   0.172E-02
   1 F= -.87800665E+03 E0= -.87800665E+03  d E =-.225386E-30
  in kB      14.23241     5.83963     0.82473    -0.12979    -0.14470    -0.22696
  largest force 27.2 meV/Å
point 15
DAV:  14    -0.878006431401E+03   -0.11840E-06   -0.13511E-06  3648   0.188E-02
   1 F= -.87800643E+03 E0= -.87800643E+03  d E =-.194263E-22
  in kB      14.85430     6.48096     1.09861    -0.10084    -0.09589    -0.23783
  largest force 29.6 meV/Å
point 16
DAV:  14    -0.878006518733E+03   -0.12114E-06   -0.13399E-06  3360   0.212E-02
   1 F= -.87800652E+03 E0= -.87800652E+03  d E =-.242875E-17
  in kB      14.82723     6.48357     1.19031    -0.11592    -0.13432    -0.22037
  largest force 15.4 meV/Å
point 17
DAV:  14    -0.878006429360E+03   -0.91559E-06   -0.95454E-06  4368   0.146E-02
   1 F= -.87800643E+03 E0= -.87800643E+03  d E =-.469780E-14
  in kB      14.87115     6.47534     1.10763    -0.08070    -0.10281    -0.24439
  largest force 25.4 meV/Å
point 18
DAV:  14    -0.878006601226E+03   -0.16881E-06   -0.15929E-06  3336   0.185E-02
   1 F= -.87800660E+03 E0= -.87800660E+03  d E =-.125775E-11
  in kB      14.86670     6.48758     1.25362    -0.10751    -0.09618    -0.24358
  largest force 9.9 meV/Å
point 19
DAV:  14    -0.878006522194E+03   -0.13792E-06   -0.17785E-06  3456   0.168E-02
   1 F= -.87800652E+03 E0= -.87800652E+03  d E =-.400552-124
  in kB      14.94302     6.50691     1.34051    -0.09375    -0.03606    -0.27244
  largest force 15.4 meV/Å
point 20
DAV:  14    -0.878006601142E+03   -0.14176E-06   -0.18930E-06  3432   0.169E-02
   1 F= -.87800660E+03 E0= -.87800660E+03  d E =-.107686-119
  in kB      14.86191     6.48363     1.24490    -0.10841    -0.09459    -0.24533
  largest force 17.2 meV/Å
point 21
DAV:  14    -0.878006602297E+03   -0.51339E-07   -0.41669E-07  2928   0.109E-02
   1 F= -.87800660E+03 E0= -.87800660E+03  d E =-.825700-117
  in kB      14.85965     6.48115     1.24245    -0.10807    -0.09588    -0.24424
  largest force 14.2 meV/Å
```

The last point's cell, positions and forces are:

```
  volume of cell :      921.50
      direct lattice vectors                 reciprocal lattice vectors
     9.194157600  0.000000600  0.000298300     0.108765548 -0.061694727 -0.025332253
     4.583187800  8.079935500  0.000139000    -0.000000042  0.123763370  0.001031429
     2.830454500 -0.103376600 12.404491900    -0.000002616  0.000000097  0.080616556

 POSITION                                       TOTAL-FORCE (eV/Angst)
 -----------------------------------------------------------------------------------
      7.49318      6.94818     10.34803         0.000453     -0.001828     -0.000475
     10.97053      1.55076     10.31733         0.001814     -0.000930     -0.002247
     13.83936      7.34878     10.30092         0.001639      0.000196     -0.000969
      9.55426      0.98661      4.30333        -0.001643      0.001712      0.000255
     10.51240      3.66517      4.32928        -0.000061      0.000357      0.000161
      7.76017      3.15053      4.37166        -0.001482      0.000279      0.000253
      2.86552      0.96826      8.07401         0.000692     -0.000631     -0.000674
      6.47697      6.35224      8.12109         0.000480     -0.002112     -0.001139
      9.22789      0.45099      8.04918         0.001390     -0.000307     -0.000541
      9.48291      4.27859      2.07882        -0.000192      0.000811      0.000650
      1.38025      1.57548      2.03885        -0.002855      0.001498      0.002194
      7.70916      2.00877      2.10223        -0.001480      0.001614      0.002643
      7.47320      1.55367     10.36430         0.000555     -0.001563     -0.000872
      6.39527      4.23527     10.35101         0.000302     -0.001094     -0.001030
      4.65860      1.99786     10.37088         0.001063      0.001148     -0.002990
      4.95052      3.70855      4.37387        -0.001497      0.000671      0.001062
      5.87758      6.38376      4.20964        -0.000420      0.000713      0.001277
     12.34202      5.87386      4.30396        -0.001856      0.001203      0.000763
      7.39896      3.66859      8.06923         0.000724     -0.000940     -0.001057
      6.46785      0.96342      8.07522         0.000541     -0.001521     -0.001049
      4.62955      3.12904      8.06987         0.001446     -0.000627      0.000675
      4.86062      6.95479      1.98032        -0.001121      0.000539      0.000166
      5.95318      4.22075      2.09406        -0.001413      0.000995      0.001093
      3.10464      4.62220      2.07015        -0.001790      0.001631      0.002216
     12.09943      4.29949     10.26965         0.001272     -0.002523     -0.000217
     10.96210      6.92755     10.33745         0.001542     -0.001206     -0.000620
      9.26017      4.62898     10.28502         0.001147      0.000056     -0.001069
      9.52297      6.37649      4.30599        -0.001717      0.001038      0.000442
      5.88245      0.97260      4.37625         0.000055      0.000846      0.000443
      3.14889      0.41001      4.23593        -0.001811      0.001008      0.001531
     11.97652      6.40949      8.09340         0.001213     -0.001094     -0.001363
     11.09069      3.62667      8.03917         0.001158     -0.001843     -0.000390
      9.20264      5.83024      8.04219         0.001166     -0.000131     -0.000726
      4.92949      1.57399      2.08667         0.000666      0.000695      0.001573
     10.60983      6.96220      2.06432        -0.001407      0.000769      0.001065
      7.72792      7.37622      1.96426        -0.001351      0.001295     -0.000273
      3.13037      2.51818      5.74436        -0.001580      0.000418     -0.001052
      9.22357      2.60374      6.63110         0.001669     -0.000502      0.000724
      4.60778      5.26649      6.67001         0.000357     -0.001755      0.001268
      3.17254      2.51743      0.34789        -0.001208     -0.000578      0.000629
      7.67152      5.30993      5.72783        -0.001516      0.001298     -0.000811
      9.25175      7.95414      6.63052         0.001925     -0.001271      0.000958
      6.61417      0.89515      0.05249         0.001112      0.000019      0.001069
     12.33596      7.98138      5.74846        -0.000373      0.001894     -0.000691
      6.19547      2.60525      3.27553        -0.000240      0.003227     -0.010226
     10.78585     -0.06725      9.16914         0.003456     -0.000980      0.010662
      9.27709      2.61320      3.15527        -0.003625      0.002469     -0.008415
      7.70235     -0.06005      9.24018         0.002594     -0.001235      0.009259
     10.78346      5.29693      3.19849        -0.001711      0.001431     -0.009676
      6.16861      2.58232      9.20910         0.000801     -0.003188      0.008080
      4.63870      5.25795      3.13038        -0.003367      0.001246     -0.013717
     12.31487      2.57913      9.26693         0.004440     -0.004532      0.010969
      6.16055      8.02513      3.13245        -0.004596      0.004791     -0.012302
     10.75746      5.24577      9.13186         0.001854     -0.003489      0.012676
      9.31050      7.98521      3.13680        -0.000945      0.002635     -0.012269
      7.70268      5.24300      9.24712         0.002523     -0.003721      0.009303
      7.62516      6.91090     12.36463         0.000661      0.001444      0.001039
     10.69667      7.08761     12.34426         0.001676     -0.000410      0.001499
      7.64756      4.19830      0.20657        -0.000694      0.000723      0.000273
     13.82846      5.38727     11.92342        -0.000436     -0.000657     -0.000011
 -----------------------------------------------------------------------------------
    total drift:                                0.007290      0.002936     -0.004137
```

Strain 2 is ε₂ = 1%.

```
point 1
DAV:  13    -0.877985849155E+03   -0.43917E-06   -0.10406E-05  4872   0.437E-02
   1 F= -.87798585E+03 E0= -.87798585E+03  d E =-.657565E-24
  in kB      -9.31013   -25.84706    -8.54133     0.05663    -0.02012     0.02198
  largest force 229.8 meV/Å
point 2
DAV:  14    -0.878007466743E+03    0.24251E-05   -0.10665E-05  4464   0.305E-02
   1 F= -.87800747E+03 E0= -.87800747E+03  d E =-.106283E-13
  in kB      -9.87324   -18.14218    -4.60707     0.03637    -0.01356    -0.35157
  largest force 17.3 meV/Å
point 3
DAV:   9    -0.878007495479E+03    0.83222E-06   -0.23342E-05  5776   0.416E-02
   1 F= -.87800750E+03 E0= -.87800750E+03  d E =-.311874-120
  in kB     -10.07835   -18.62405    -4.68024     0.06387    -0.00690    -0.42420
  largest force 19.9 meV/Å
point 4
DAV:   9    -0.878007539823E+03   -0.14657E-05   -0.21757E-05  5808   0.493E-02
   1 F= -.87800754E+03 E0= -.87800754E+03  d E =-.209784-110
  in kB     -10.09181   -18.63680    -4.66525     0.05081    -0.04198    -0.37460
  largest force 18.9 meV/Å
point 5
DAV:  14    -0.878007607258E+03   -0.11739E-06   -0.13236E-06  3528   0.179E-02
   1 F= -.87800761E+03 E0= -.87800761E+03  d E =-.528029-100
  in kB      -9.88927   -18.37745    -4.60063     0.06453    -0.00835    -0.38803
  largest force 9.0 meV/Å
point 6
DAV:  14    -0.878007613569E+03   -0.11158E-06   -0.11359E-06  3264   0.140E-02
   1 F= -.87800761E+03 E0= -.87800761E+03  d E =-.798154E-95
  in kB      -9.96723   -18.46212    -4.63236     0.06329     0.00206    -0.41309
  largest force 9.8 meV/Å
point 7
DAV:  14    -0.878007544257E+03   -0.91459E-07   -0.10903E-06  3360   0.179E-02
   1 F= -.87800754E+03 E0= -.87800754E+03  d E =-.961637E-91
  in kB     -10.03078   -18.48088    -4.66541     0.07492    -0.00427    -0.41480
  largest force 23.7 meV/Å
point 8
DAV:  14    -0.878007631672E+03   -0.98640E-07   -0.12043E-06  3264   0.180E-02
   1 F= -.87800763E+03 E0= -.87800763E+03  d E =-.408546E-87
  in kB      -9.97832   -18.45082    -4.63244     0.06578    -0.01625    -0.40948
  largest force 23.3 meV/Å
point 9
DAV:  14    -0.878007550675E+03   -0.47417E-07   -0.19705E-06  3672   0.193E-02
   1 F= -.87800755E+03 E0= -.87800755E+03  d E =-.469907E-84
  in kB      -9.90228   -18.40528    -4.60031     0.06743     0.05101    -0.37556
  largest force 12.8 meV/Å
point 10
DAV:  14    -0.878007599064E+03   -0.14906E-06   -0.19643E-06  3480   0.183E-02
   1 F= -.87800760E+03 E0= -.87800760E+03  d E =-.369954E-82
  in kB      -9.93076   -18.43195    -4.62030     0.04540    -0.01576    -0.39608
  largest force 11.8 meV/Å
point 11
DAV:  14    -0.878007626449E+03   -0.11856E-06   -0.17264E-06  3384   0.215E-02
   1 F= -.87800763E+03 E0= -.87800763E+03  d E =-.150485E-80
  in kB      -9.98214   -18.44532    -4.61660     0.08369     0.00457    -0.40759
  largest force 14.0 meV/Å
point 12
DAV:  14    -0.878007624108E+03   -0.10950E-06   -0.11287E-06  3120   0.166E-02
   1 F= -.87800762E+03 E0= -.87800762E+03  d E =-.596235E-79
  in kB      -9.95965   -18.42747    -4.61248     0.06768    -0.02567    -0.39637
  largest force 27.9 meV/Å
point 13
DAV:  14    -0.878007632341E+03   -0.70657E-07   -0.86658E-07  3264   0.128E-02
   1 F= -.87800763E+03 E0= -.87800763E+03  d E =-.602475E-78
  in kB      -9.95285   -18.43364    -4.63111     0.06770    -0.01112    -0.40134
  largest force 20.3 meV/Å
point 14
DAV:  14    -0.878007637962E+03   -0.58797E-07   -0.90540E-07  3216   0.125E-02
   1 F= -.87800764E+03 E0= -.87800764E+03  d E =-.324614E-77
  in kB      -9.96538   -18.44264    -4.62380     0.06700    -0.00906    -0.40080
  largest force 10.4 meV/Å
point 15
DAV:  14    -0.878007643566E+03   -0.85245E-07   -0.96823E-07  3096   0.118E-02
   1 F= -.87800764E+03 E0= -.87800764E+03  d E =-.235210E-76
  in kB      -9.95378   -18.42977    -4.60905     0.06649    -0.01044    -0.39449
  largest force 17.0 meV/Å
point 16
DAV:  14    -0.878007637165E+03   -0.75663E-07   -0.89542E-07  2976   0.150E-02
   1 F= -.87800764E+03 E0= -.87800764E+03  d E =-.553695E-76
  in kB      -9.94518   -18.42428    -4.60164     0.06188     0.00343    -0.39444
  largest force 24.1 meV/Å
point 17
DAV:  14    -0.878007634078E+03   -0.84001E-07   -0.10093E-06  3072   0.142E-02
   1 F= -.87800763E+03 E0= -.87800763E+03  d E =-.298113E-75
  in kB      -9.96327   -18.43840    -4.64132     0.06032    -0.01040    -0.40649
  largest force 26.1 meV/Å
point 18
DAV:  14    -0.878007645947E+03   -0.87413E-07   -0.91840E-07  3000   0.144E-02
   1 F= -.87800765E+03 E0= -.87800765E+03  d E =-.776035E-75
  in kB      -9.95635   -18.42738    -4.62096     0.06151    -0.01444    -0.39808
  largest force 21.8 meV/Å
point 19
DAV:  14    -0.878007607214E+03   -0.13445E-06   -0.13677E-06  3264   0.170E-02
   1 F= -.87800761E+03 E0= -.87800761E+03  d E =-.305850E-74
  in kB      -9.88988   -18.38079    -4.59919     0.06334    -0.00645    -0.38953
  largest force 17.3 meV/Å
point 20
DAV:  14    -0.878007608069E+03   -0.19958E-07   -0.32918E-07  2856   0.725E-03
   1 F= -.87800761E+03 E0= -.87800761E+03  d E =-.711475E-74
  in kB      -9.89483   -18.38189    -4.60293     0.06311    -0.00636    -0.38984
  largest force 7.9 meV/Å
```

The last point's cell, positions and forces are:

```
  volume of cell :      940.12
      direct lattice vectors                 reciprocal lattice vectors
     9.287027900  0.000000600  0.000298300     0.107677893 -0.061083887 -0.025332254
     4.629482600  8.160734900  0.000139000    -0.000000041  0.122537989  0.001031429
     2.859045000 -0.104410400 12.404491900    -0.000002589  0.000000096  0.080616556

 POSITION                                       TOTAL-FORCE (eV/Angst)
 -----------------------------------------------------------------------------------
      7.55236      7.00288     10.34734         0.000005      0.000056     -0.000526
     11.09898      1.55378     10.31251        -0.001142      0.000485     -0.000444
     13.98121      7.43878     10.30028        -0.001701     -0.001930     -0.001584
      9.65858      1.00434      4.30422         0.002225      0.001465      0.000095
     10.60226      3.71008      4.33044         0.000629      0.000336     -0.001438
      7.83486      3.16673      4.37536         0.001751      0.001664     -0.001607
      2.88171      0.98276      8.07016        -0.000969     -0.000385      0.001598
      6.55972      6.42033      8.12075        -0.002587      0.001069      0.000885
      9.32186      0.43604      8.04755        -0.001812      0.003000      0.002043
      9.59178      4.31309      2.08086         0.001123     -0.000685     -0.000687
     10.66587      1.58745      2.04559         0.001106     -0.002042      0.000145
      7.78494      2.05559      2.10235         0.001245     -0.002488      0.001627
      7.53441      1.55995     10.35877        -0.001602     -0.000722      0.000020
      6.47205      4.26818     10.34338        -0.000633     -0.000403      0.000676
      4.70849      2.03587     10.36583        -0.002175     -0.000699     -0.001129
      5.00933      3.75299      4.37389         0.000659     -0.000909     -0.000367
      5.91916      6.45621      4.20780         0.000683      0.000706      0.000965
     12.46395      5.91749      4.30420         0.000690      0.001240     -0.001287
      7.46358      3.71010      8.06692        -0.001758      0.000895      0.000814
      6.54931      0.97665      8.07199        -0.001296      0.001121      0.000644
      4.67621      3.14023      8.06459        -0.001181      0.001609      0.001538
      4.92675      7.01636      1.97857         0.000967     -0.000623      0.001444
      5.99456      4.25518      2.09665         0.003064      0.000358      0.001090
     12.42064      4.68682      2.07109         0.002472     -0.001154      0.001009
     12.20868      4.32809     10.27180        -0.002072      0.000421     -0.001329
     11.09412      6.98626     10.34083        -0.002602      0.000347     -0.001059
      9.35458      4.69074     10.28698        -0.000999     -0.003473     -0.003409
      9.63049      6.44905      4.30571         0.001078     -0.000568     -0.001509
      5.92776      0.98913      4.37578         0.002099     -0.000367     -0.000319
      3.17875      0.39817      4.23373         0.002563      0.001434      0.000115
     12.08624      6.47592      8.09934        -0.001471      0.000563     -0.000530
     11.21481      3.66745      8.04178        -0.000845      0.000710     -0.000431
      9.29954      5.86837      8.04214        -0.002821      0.002272      0.000801
      4.99368      1.58216      2.08804         0.000938     -0.000499      0.001586
     10.69798      7.02395      2.06406         0.001756     -0.000462      0.000130
      7.80347      7.47711      1.96170         0.001502     -0.003720      0.001790
      3.15974      2.54365      5.72047         0.000316      0.001596      0.001520
      9.31810      2.62668      6.65593        -0.002420      0.002452     -0.002109
      4.65452      5.31600      6.69633        -0.002014      0.000970     -0.001373
      3.19689      2.53994      0.36598         0.000310     -0.000739     -0.000848
      7.74946      5.36307      5.70208         0.001525      0.001698      0.001652
      9.34693      8.02994      6.65612        -0.000730      0.002664     -0.002653
      6.69928      0.91219      0.05431        -0.001312      0.000243     -0.001278
     12.45766      8.06016      5.72507         0.002925      0.001432      0.001911
      6.25570      2.63234      3.27816         0.000395     -0.000254      0.000825
     10.89626     -0.07048      9.16548        -0.000829      0.000185      0.000893
      9.36726      2.64116      3.15910         0.003731     -0.000905     -0.002664
      7.78203     -0.06197      9.23911        -0.003113     -0.001508      0.001621
     10.89023      5.35085      3.19887         0.000392     -0.000292     -0.003101
      6.23133      2.60577      9.20289         0.001735     -0.000258      0.002632
      4.68184      5.31103      3.13129         0.004837     -0.000537      0.001514
     12.44113      2.60163      9.26406        -0.001501     -0.000082      0.000548
      6.21955      8.10813      3.13392         0.001488     -0.001097      0.001030
     10.86750      5.29387      9.13554         0.000463     -0.000253     -0.003256
      9.40317      8.06613      3.13694         0.004290     -0.000618     -0.000334
      7.78412      5.29089      9.24501        -0.004204      0.000752      0.000350
      7.70369      6.97326     12.36296         0.007093     -0.000474      0.001230
     10.80906      7.16680     12.34384        -0.006406     -0.004614      0.000020
      7.72203      4.28148      0.23022        -0.003964      0.001554     -0.001500
     13.97675      5.43966     11.89629        -0.001896     -0.000533      0.002010
 -----------------------------------------------------------------------------------
    total drift:                                0.016408      0.003544     -0.004027
```

Strain 2 reversed is ε₂ = −1%.

```
point 1
DAV:  13    -0.877982386273E+03    0.25886E-06   -0.17788E-05  5248   0.443E-02
   1 F= -.87798239E+03 E0= -.87798239E+03  d E =-.146772E-50
  in kB       5.78570    23.24541     5.09742    -0.07090     0.01041    -0.01880
  largest force 244.6 meV/Å
point 2
DAV:  12    -0.878006295118E+03   -0.10125E-05   -0.22595E-05  5792   0.458E-02
   1 F= -.87800630E+03 E0= -.87800630E+03  d E =-.166295E-19
  in kB       6.22353    14.57567     1.07145    -0.07479     0.00306     0.39481
  largest force 15.5 meV/Å
point 3
DAV:  10    -0.878006414368E+03   -0.10347E-05   -0.14586E-05  5336   0.414E-02
   1 F= -.87800641E+03 E0= -.87800641E+03  d E =-.312189E-34
  in kB       6.57211    14.58362     0.85835    -0.06701     0.01579     0.36996
  largest force 30.3 meV/Å
point 4
DAV:  10    -0.878006390195E+03    0.31610E-06   -0.63433E-06  4296   0.452E-02
   1 F= -.87800639E+03 E0= -.87800639E+03  d E =-.944529E-27
  in kB       6.68040    14.75572     0.74949    -0.08186     0.00600     0.44525
  largest force 22.2 meV/Å
point 5
DAV:  14    -0.878006541271E+03   -0.58390E-07   -0.14236E-06  3528   0.199E-02
   1 F= -.87800654E+03 E0= -.87800654E+03  d E =-.747798E-22
  in kB       6.41044    14.81008     0.97402    -0.07657     0.02526     0.38684
  largest force 13.0 meV/Å
point 6
DAV:  14    -0.878006537862E+03   -0.85463E-07   -0.10835E-06  3384   0.165E-02
   1 F= -.87800654E+03 E0= -.87800654E+03  d E =-.103448E-18
  in kB       6.45780    14.90331     0.99421    -0.06471     0.02810     0.38572
  largest force 40.7 meV/Å
point 7
DAV:  14    -0.878006569021E+03   -0.13242E-07   -0.13947E-06  3312   0.239E-02
   1 F= -.87800657E+03 E0= -.87800657E+03  d E =-.213288E-16
  in kB       6.49924    14.84560     0.87974    -0.05821     0.03557     0.40486
  largest force 18.1 meV/Å
point 8
DAV:  14    -0.878006489325E+03   -0.81163E-07   -0.13359E-06  3504   0.183E-02
   1 F= -.87800649E+03 E0= -.87800649E+03  d E =-.332032E-15
  in kB       6.49326    14.77713     0.82593    -0.10000    -0.04200     0.40287
  largest force 9.8 meV/Å
point 9
DAV:  14    -0.878006560436E+03   -0.15421E-06   -0.16588E-06  3408   0.184E-02
   1 F= -.87800656E+03 E0= -.87800656E+03  d E =-.572252E-14
  in kB       6.47370    14.84758     0.90543    -0.05851    -0.00087     0.39913
  largest force 12.0 meV/Å
point 10
DAV:  14    -0.878006479149E+03   -0.24550E-06   -0.25054E-06  3432   0.241E-02
   1 F= -.87800648E+03 E0= -.87800648E+03  d E =-.621172E-13
  in kB       6.45546    14.86019     0.89477    -0.06024    -0.05877     0.40019
  largest force 29.3 meV/Å
point 11
DAV:  14    -0.878006538515E+03   -0.98946E-07   -0.14759E-06  3408   0.138E-02
   1 F= -.87800654E+03 E0= -.87800654E+03  d E =-.649906E-12
  in kB       6.49955    14.83947     0.88965    -0.08575    -0.02192     0.38565
  largest force 13.0 meV/Å
point 12
DAV:  14    -0.878006542576E+03   -0.97381E-07   -0.13721E-06  3384   0.150E-02
   1 F= -.87800654E+03 E0= -.87800654E+03  d E =-.291993E-11
  in kB       6.48603    14.81110     0.89173    -0.09214     0.00420     0.41392
  largest force 21.0 meV/Å
point 13
DAV:  14    -0.878006539348E+03   -0.10557E-06   -0.10870E-06  3096   0.139E-02
   1 F= -.87800654E+03 E0= -.87800654E+03  d E =-.161949-125
  in kB       6.47564    14.84108     0.91965    -0.08083    -0.01604     0.40144
  largest force 25.9 meV/Å
point 14
DAV:  14    -0.878006553985E+03   -0.85616E-07   -0.10369E-06  3264   0.143E-02
   1 F= -.87800655E+03 E0= -.87800655E+03  d E =-.386452-123
  in kB       6.48269    14.83920     0.89622    -0.08090    -0.01892     0.39286
  largest force 19.1 meV/Å
point 15
DAV:  14    -0.878006555883E+03   -0.46268E-07   -0.10287E-06  3192   0.159E-02
   1 F= -.87800656E+03 E0= -.87800656E+03  d E =-.289349-121
  in kB       6.47326    14.82234     0.90410    -0.08207    -0.01132     0.39689
  largest force 16.6 meV/Å
point 16
DAV:  14    -0.878006567652E+03   -0.13585E-06   -0.13085E-06  3072   0.121E-02
   1 F= -.87800657E+03 E0= -.87800657E+03  d E =-.180696-119
  in kB       6.47548    14.81961     0.88817    -0.08382    -0.00312     0.40920
  largest force 10.1 meV/Å
point 17
DAV:  14    -0.878006555436E+03   -0.10346E-06   -0.10576E-06  3120   0.136E-02
   1 F= -.87800656E+03 E0= -.87800656E+03  d E =-.391448-118
  in kB       6.47278    14.83197     0.88684    -0.06722    -0.01746     0.39466
  largest force 14.6 meV/Å
point 18
DAV:  14    -0.878006572187E+03   -0.93445E-07   -0.93877E-07  2880   0.156E-02
   1 F= -.87800657E+03 E0= -.87800657E+03  d E =-.372415-117
  in kB       6.48224    14.83648     0.89139    -0.07430    -0.00933     0.39633
  largest force 19.6 meV/Å
point 19
DAV:  14    -0.878006489713E+03   -0.53806E-07   -0.10220E-06  3288   0.171E-02
   1 F= -.87800649E+03 E0= -.87800649E+03  d E =-.269180-116
  in kB       6.49135    14.77702     0.82731    -0.09878    -0.04352     0.40280
  largest force 24.9 meV/Å
point 20
DAV:  14    -0.878006490304E+03   -0.26208E-07   -0.27303E-07  2880   0.661E-03
   1 F= -.87800649E+03 E0= -.87800649E+03  d E =-.145550-115
  in kB       6.49649    14.78086     0.83109    -0.09913    -0.04320     0.40287
  largest force 13.8 meV/Å
```

The last point's cell, positions and forces are:

```
  volume of cell :      921.50
      direct lattice vectors                 reciprocal lattice vectors
     9.287027900  0.000000600  0.000298300     0.107677893 -0.062317906 -0.025332253
     4.629482600  7.999136100  0.000139000    -0.000000041  0.125013506  0.001031429
     2.859045000 -0.102342800 12.404491900    -0.000002589  0.000000098  0.080616556

 POSITION                                       TOTAL-FORCE (eV/Angst)
 -----------------------------------------------------------------------------------
      7.56894      6.88598     10.34928        -0.000418      0.000636     -0.000722
     11.09453      1.53970     10.32331        -0.003020     -0.000741     -0.003433
     13.98375      7.26668     10.29683        -0.000814      0.000025      0.000768
      9.65123      0.96790      4.30313         0.000098      0.000919     -0.001399
     10.60624      3.61970      4.32676         0.000828      0.001681     -0.001371
      7.83288      3.12051      4.37029        -0.000032      0.001256      0.000258
      2.89633      0.95114      8.07788        -0.002125     -0.000751     -0.000504
      6.55531      6.28182      8.12225        -0.001747     -0.002506      0.001778
      9.32706      0.45176      8.05001        -0.000894     -0.002083     -0.002606
      9.58004      4.23903      2.07431        -0.000213      0.000759      0.003298
     10.66848      1.56384      2.03630         0.001598      0.001032      0.003203
      7.78108      1.97683      2.10514         0.000702      0.000998     -0.001128
      7.54639      1.54235     10.36728        -0.000255     -0.003568     -0.001473
      6.47386      4.19883     10.35434        -0.001832     -0.001202      0.000825
      4.71283      1.97351     10.37383        -0.001511     -0.002333     -0.000151
      4.99883      3.66212      4.37193         0.000919      0.001218     -0.001516
      5.92439      6.31011      4.20927         0.002537      0.000690     -0.002296
     12.46137      5.81758      4.29919         0.000532      0.000209      0.000752
      7.47384      3.62435      8.07030        -0.000071     -0.000968      0.003187
      6.54427      0.94747      8.07693         0.000366      0.000902      0.000955
      4.68087      3.10290      8.07573         0.000727     -0.000807     -0.001728
      4.91162      6.88930      1.97895         0.000759      0.002443      0.000568
      6.00377      4.18375      2.09058        -0.000561     -0.000339      0.000102
      3.13121      4.56403      2.07078         0.000100      0.001487      0.000060
     12.21375      4.26011     10.27904        -0.000515     -0.002286     -0.002280
     11.08227      6.86432     10.33673        -0.001174     -0.001619     -0.000276
      9.35931      4.57348     10.28487        -0.000384     -0.002081      0.001843
      9.61937      6.30211      4.30370         0.001603      0.001640     -0.000541
      5.93009      0.95401      4.37300         0.000822      0.001985     -0.001352
      3.17600      0.40461      4.23375         0.000413      0.000283      0.000942
     12.10055      6.33604      8.09433        -0.002881     -0.001502      0.000592
     11.21673      3.58270      8.04351        -0.000864     -0.000456      0.000097
      9.30236      5.77223      8.04345        -0.001600     -0.000200      0.000866
      4.98221      1.56215      2.08261         0.000149      0.000003      0.002506
     10.70254      6.89439      2.05887         0.000842      0.000214      0.002679
      7.79956      7.29697      1.96250        -0.000095      0.002539     -0.000648
      3.14898      2.51376      5.74500        -0.000179     -0.000039     -0.001655
      9.33004      2.60776      6.63058        -0.001238     -0.001942      0.000829
      4.66950      5.23803      6.66747        -0.000011     -0.002589     -0.000004
      3.20708      2.47519      0.35167         0.000434      0.001172      0.001371
      7.73780      5.28254      5.72725         0.000916      0.000813      0.000020
      9.35748      7.89720      6.63201         0.000807     -0.001129      0.000722
      6.67097      0.88412      0.05182        -0.001137      0.000538     -0.000432
     12.44800      7.92672      5.74662         0.000280     -0.000326     -0.001150
      6.26306      2.57804      3.27393        -0.003223      0.006554     -0.001819
     10.88974     -0.06655      9.16994         0.003884     -0.002815     -0.001147
      9.35396      2.58340      3.15308         0.002040      0.005448      0.000426
      7.79651     -0.06018      9.23902        -0.000967     -0.003669     -0.000234
     10.89797      5.24019      3.19494        -0.000138      0.004227     -0.000975
      6.22604      2.55695      9.21148         0.002108     -0.004052      0.003108
      4.66968      5.20124      3.12652         0.000826      0.005043     -0.001314
     12.45584      2.55119      9.27278        -0.000355     -0.006235     -0.002695
      6.22787      7.94220      3.13231        -0.002457      0.003421     -0.000444
     10.86128      5.19226      9.13530         0.002758     -0.004275     -0.000781
      9.38821      7.90103      3.13341         0.001060      0.003829     -0.000485
      7.79801      5.18918      9.25015        -0.000932     -0.003019      0.001323
      7.70415      6.84894     12.36459         0.001612     -0.012306      0.000704
     10.80234      7.01687     12.34183         0.003269      0.013379     -0.000808
      7.72494      4.15172      0.21041        -0.001023      0.001422      0.002082
     13.96652      5.31181     11.91954        -0.000319     -0.000927      0.001503
 -----------------------------------------------------------------------------------
    total drift:                                0.000567     -0.002301     -0.009565
```

Strain 3 is ε₃ = 1%.

```
point 1
DAV:  12    -0.877982413765E+03   -0.87293E-06   -0.17127E-05  5328   0.468E-02
   1 F= -.87798241E+03 E0= -.87798241E+03  d E =-.113308E-46
  in kB      -8.94496    -8.56548   -26.89729    -0.03064    -0.12632     0.10698
  largest force 223.8 meV/Å
point 2
DAV:  12    -0.878020942494E+03   -0.20034E-05   -0.14079E-05  5232   0.415E-02
   1 F= -.87802094E+03 E0= -.87802094E+03  d E =-.232795E-40
  in kB      -4.85428    -4.42907   -13.12043     0.05592    -0.10163    -0.14955
  largest force 21.2 meV/Å
point 3
DAV:   9    -0.878021061887E+03    0.10805E-07   -0.20446E-05  5856   0.392E-02
   1 F= -.87802106E+03 E0= -.87802106E+03  d E =-.491606E-25
  in kB      -4.82323    -4.38837   -13.08983     0.04471    -0.14436    -0.10885
  largest force 20.7 meV/Å
point 4
DAV:  10    -0.878021078308E+03   -0.62048E-06   -0.76151E-06  4528   0.441E-02
   1 F= -.87802108E+03 E0= -.87802108E+03  d E =-.340825E-16
  in kB      -4.83052    -4.40836   -13.30431     0.06835    -0.08766    -0.13052
  largest force 25.5 meV/Å
point 5
DAV:  14    -0.878020970722E+03   -0.25328E-07   -0.16444E-06  3816   0.224E-02
   1 F= -.87802097E+03 E0= -.87802097E+03  d E =-.328350E-12
  in kB      -4.94761    -4.47549   -13.62046     0.02891    -0.17237    -0.11547
  largest force 12.9 meV/Å
point 6
DAV:  14    -0.878021158942E+03   -0.21020E-06   -0.20239E-06  3504   0.231E-02
   1 F= -.87802116E+03 E0= -.87802116E+03  d E =-.128887-119
  in kB      -4.92668    -4.48363   -13.60367     0.03379    -0.18953    -0.09851
  largest force 12.2 meV/Å
point 7
DAV:  14    -0.878021113541E+03   -0.18466E-06   -0.19070E-06  3288   0.202E-02
   1 F= -.87802111E+03 E0= -.87802111E+03  d E =-.367694-111
  in kB      -4.86030    -4.41279   -13.52871     0.01777    -0.19846    -0.10675
  largest force 24.9 meV/Å
point 8
DAV:  14    -0.878021059989E+03   -0.17229E-06   -0.18810E-06  3480   0.195E-02
   1 F= -.87802106E+03 E0= -.87802106E+03  d E =-.658635-104
  in kB      -4.88996    -4.39803   -13.44739     0.02649    -0.14519    -0.07738
  largest force 13.0 meV/Å
point 9
DAV:  14    -0.878021190260E+03   -0.83986E-07   -0.10139E-06  3456   0.148E-02
   1 F= -.87802119E+03 E0= -.87802119E+03  d E =-.298012E-98
  in kB      -4.91553    -4.48515   -13.45741     0.01986    -0.16295    -0.10277
  largest force 8.5 meV/Å
point 10
DAV:  14    -0.878021188508E+03   -0.10582E-06   -0.10364E-06  3096   0.155E-02
   1 F= -.87802119E+03 E0= -.87802119E+03  d E =-.724924E-94
  in kB      -4.89226    -4.43720   -13.43787     0.02116    -0.15498    -0.09418
  largest force 17.5 meV/Å
point 11
DAV:  14    -0.878021189076E+03   -0.64916E-07   -0.85631E-07  3048   0.167E-02
   1 F= -.87802119E+03 E0= -.87802119E+03  d E =-.536661E-91
  in kB      -4.89953    -4.45249   -13.46883     0.02420    -0.16148    -0.09425
  largest force 27.0 meV/Å
point 12
DAV:  14    -0.878021199951E+03   -0.97156E-07   -0.10349E-06  3000   0.155E-02
   1 F= -.87802120E+03 E0= -.87802120E+03  d E =-.229266E-88
  in kB      -4.91879    -4.47202   -13.46005     0.02366    -0.15430    -0.10222
  largest force 28.5 meV/Å
point 13
DAV:  14    -0.878021201774E+03   -0.85813E-07   -0.94463E-07  3096   0.137E-02
   1 F= -.87802120E+03 E0= -.87802120E+03  d E =-.267329E-86
  in kB      -4.92550    -4.45703   -13.49163     0.02995    -0.16635    -0.10590
  largest force 14.3 meV/Å
point 14
DAV:  14    -0.878021200263E+03   -0.10346E-06   -0.99779E-07  2880   0.169E-02
   1 F= -.87802120E+03 E0= -.87802120E+03  d E =-.106873E-84
  in kB      -4.90418    -4.45877   -13.50624     0.02976    -0.16687    -0.10582
  largest force 26.8 meV/Å
point 15
DAV:  14    -0.878021201869E+03   -0.72578E-07   -0.71398E-07  2880   0.130E-02
   1 F= -.87802120E+03 E0= -.87802120E+03  d E =-.173746E-83
  in kB      -4.90857    -4.46608   -13.49867     0.02957    -0.16543    -0.11406
  largest force 12.5 meV/Å
point 16
DAV:  14    -0.878021207562E+03   -0.15765E-06   -0.15462E-06  3024   0.184E-02
   1 F= -.87802121E+03 E0= -.87802121E+03  d E =-.331211E-82
  in kB      -4.90599    -4.45670   -13.44309     0.02555    -0.15729    -0.11379
  largest force 10.5 meV/Å
point 17
DAV:  17    -0.877979013214E+03    0.80505E-06   -0.45034E-06  4272   0.235E-02
   1 F= -.87797901E+03 E0= -.87797901E+03  d E =-.186317E-69
  in kB      -4.89020    -4.17197   -10.78194    -0.09814     0.25854    -0.14388
  largest force 242.9 meV/Å
point 18
DAV:  15    -0.878021165831E+03    0.57957E-06   -0.17781E-05  5592   0.434E-02
   1 F= -.87802117E+03 E0= -.87802117E+03  d E =-.400168E-80
  in kB      -4.89494    -4.44053   -13.38777     0.02858    -0.14589    -0.11449
  largest force 14.3 meV/Å
point 19
DAV:  14    -0.878021190675E+03   -0.74171E-07   -0.93328E-07  3456   0.181E-02
   1 F= -.87802119E+03 E0= -.87802119E+03  d E =-.328318E-80
  in kB      -4.92215    -4.48899   -13.46738     0.01920    -0.16189    -0.10382
  largest force 15.1 meV/Å
point 20
DAV:  14    -0.878021190662E+03   -0.38593E-06   -0.35408E-06  4224   0.258E-02
   1 F= -.87802119E+03 E0= -.87802119E+03  d E =-.420079E-24
  in kB      -5.05515    -4.62446   -13.59535     0.01932    -0.16254    -0.10370
  largest force 5.1 meV/Å
point 21
DAV:  14    -0.878021190844E+03   -0.54359E-07   -0.51943E-07  3840   0.121E-02
   1 F= -.87802119E+03 E0= -.87802119E+03  d E =-.338358E-18
  in kB      -4.94275    -4.51167   -13.48473     0.01949    -0.16261    -0.10400
  largest force 4.9 meV/Å
point 22
DAV:  14    -0.878021191371E+03   -0.19492E-07   -0.18942E-07  3456   0.686E-03
   1 F= -.87802119E+03 E0= -.87802119E+03  d E =-.486413-121
  in kB      -4.93169    -4.50051   -13.47440     0.01964    -0.16243    -0.10405
  largest force 4.9 meV/Å
```

The last point's cell, positions and forces are:

```
  volume of cell :      940.12
      direct lattice vectors                 reciprocal lattice vectors
     9.287027900  0.000000600  0.000301300     0.107677893 -0.061694726 -0.025081439
     4.629482600  8.079935500  0.000140400    -0.000000041  0.123763370  0.001021217
     2.859045000 -0.103376600 12.528536800    -0.000002590  0.000000097  0.079818372

 POSITION                                       TOTAL-FORCE (eV/Angst)
 -----------------------------------------------------------------------------------
      7.55039      6.93719     10.46252         0.001622     -0.000020     -0.001603
     11.09832      1.54698     10.41310         0.001481     -0.001036      0.000602
     13.98147      7.35840     10.40373         0.000929     -0.000115     -0.000191
      9.65332      0.97878      4.32589        -0.000894      0.000434     -0.000223
     10.60761      3.66397      4.36055        -0.001039      0.000705      0.000996
      7.83360      3.14127      4.40959         0.000125     -0.000727      0.000486
      2.88819      0.96395      8.16610         0.001273     -0.000572      0.000418
      6.55546      6.35016      8.22187         0.001788     -0.000044     -0.000493
      9.32316      0.44288      8.14615         0.000490      0.000688     -0.000048
      9.58194      4.27549      2.10909        -0.000387      0.001299      0.000029
     10.66425      1.58046      2.06382        -0.001847     -0.000779     -0.000844
      7.78306      2.02073      2.13230        -0.000258     -0.000331      0.000766
      7.53605      1.55303     10.45940         0.002360      0.000525     -0.001182
      6.46730      4.23364     10.44327         0.001208     -0.000990     -0.000561
      4.70895      2.00586     10.46068         0.000082      0.001187     -0.000073
      5.00196      3.70922      4.40246        -0.000517     -0.000358      0.000536
      5.92773      6.38277      4.22398        -0.000564      0.001516      0.000734
     12.46446      5.87512      4.32653        -0.000510     -0.000698      0.001070
      7.47388      3.66766      8.16498        -0.000446     -0.000364     -0.000913
      6.54391      0.95889      8.16907         0.002493      0.000301     -0.001280
      4.67778      3.12387      8.15833         0.000180      0.000054      0.000782
      4.92971      6.94383      1.98243        -0.000532      0.000793      0.000452
      6.00145      4.21688      2.12138        -0.000901      0.000194     -0.000290
     12.41849      4.62413      2.09687        -0.000020     -0.000198      0.000305
     12.20939      4.28856     10.37717         0.002335     -0.000055     -0.001052
     11.09727      6.92255     10.45498        -0.000622     -0.000244     -0.001224
      9.35539      4.63269     10.39159         0.000711      0.000450     -0.000735
      9.62131      6.37470      4.33245        -0.001300     -0.000102     -0.000265
      5.92746      0.96940      4.40538        -0.000731      0.000734      0.000482
      3.17460      0.40234      4.25147        -0.000191     -0.000326      0.000352
     12.09351      6.40437      8.20116         0.000129     -0.000605      0.000017
     11.21109      3.62867      8.13850         0.001638      0.000378     -0.000072
      9.30132      5.82978      8.14864         0.000637     -0.000673     -0.000681
      4.99327      1.57160      2.11003        -0.000072      0.000409      0.000389
     10.69932      6.95646      2.08669        -0.001602     -0.000135     -0.000639
      7.80597      7.39866      1.96737        -0.000243     -0.001335      0.000524
      3.15573      2.52390      5.78158        -0.000342     -0.000086     -0.000241
      9.32447      2.61680      6.71596         0.000417      0.000141      0.000733
      4.65636      5.27796      6.75614        -0.000194     -0.000617      0.001353
      3.19840      2.50411      0.36322        -0.001160      0.000740      0.002358
      7.74152      5.32397      5.76577        -0.000368      0.000237     -0.000919
      9.35425      7.96226      6.71485         0.000569     -0.000452      0.000749
      6.69986      0.89516      0.06078         0.000443      0.001643     -0.000767
     12.45448      7.99682      5.78883         0.000102      0.000482     -0.000354
      6.25924      2.60445      3.30601         0.000882      0.000398     -0.001678
     10.89252     -0.06911      9.26876        -0.003618     -0.000161      0.000907
      9.36013      2.61227      3.18916        -0.000584      0.000374     -0.000308
      7.78809     -0.06030      9.33939        -0.004892     -0.000109      0.000198
     10.89381      5.29539      3.22352        -0.000357      0.001130     -0.000957
      6.22752      2.58183      9.30022        -0.001649     -0.001177      0.000470
      4.67580      5.25606      3.15293         0.004334      0.000775     -0.000406
     12.44707      2.57656      9.35790        -0.001095     -0.000519      0.002388
      6.22372      8.02439      3.14467         0.003411     -0.001095      0.000159
     10.86359      5.24363      9.24328        -0.004548     -0.000480      0.000628
      9.39591      7.98310      3.15956         0.004607      0.000785     -0.000635
      7.79095      5.24066      9.34847        -0.004178     -0.001287      0.000922
      7.70692      6.90075     12.48435         0.001218     -0.002681     -0.000217
     10.81327      7.09660     12.46549        -0.001777      0.002514     -0.000420
      7.72132      4.23011      0.23854         0.000536      0.000225     -0.001013
     13.96962      5.37491     12.00956         0.001440     -0.000738      0.000478
 -----------------------------------------------------------------------------------
    total drift:                                0.005213      0.000620      0.001942
```

Strain 3 reversed is ε₃ = −1%.

```
point 1
DAV:  13    -0.877980420473E+03    0.43835E-06   -0.35831E-06  4208   0.291E-02
   1 F= -.87798042E+03 E0= -.87798042E+03  d E =-.437222E-65
  in kB       5.62268     5.21093    24.24288     0.01340     0.14974    -0.11187
  largest force 229.4 meV/Å
point 2
DAV:  13    -0.878020154316E+03   -0.17781E-05   -0.95323E-06  4744   0.340E-02
   1 F= -.87802015E+03 E0= -.87802015E+03  d E =-.410473E-18
  in kB       1.68002     1.18524    10.32383    -0.07010     0.09278     0.09391
  largest force 17.0 meV/Å
point 3
DAV:  10    -0.878020299754E+03    0.18046E-05   -0.17225E-05  5016   0.361E-02
   1 F= -.87802030E+03 E0= -.87802030E+03  d E =-.276561E-34
  in kB       1.51867     1.01744    10.54500    -0.04802     0.20130     0.11908
  largest force 28.9 meV/Å
point 4
DAV:  10    -0.878020152162E+03    0.47789E-06   -0.92005E-06  4712   0.409E-02
   1 F= -.87802015E+03 E0= -.87802015E+03  d E =-.194551E-27
  in kB       1.46548     0.98572    10.63276    -0.09514     0.08334     0.14562
  largest force 12.4 meV/Å
point 5
DAV:  14    -0.878020247673E+03   -0.12264E-06   -0.14973E-06  3768   0.183E-02
   1 F= -.87802025E+03 E0= -.87802025E+03  d E =-.114410E-20
  in kB       1.60716     1.09589    10.35323    -0.07338     0.11022     0.10607
  largest force 12.7 meV/Å
point 6
DAV:  14    -0.878020314199E+03   -0.13514E-06   -0.15786E-06  3312   0.178E-02
   1 F= -.87802031E+03 E0= -.87802031E+03  d E =-.649231E-17
  in kB       1.52422     1.02209    10.43321    -0.09198     0.11384     0.12147
  largest force 12.3 meV/Å
point 7
DAV:  14    -0.878020304257E+03   -0.10657E-06   -0.11935E-06  3312   0.198E-02
   1 F= -.87802030E+03 E0= -.87802030E+03  d E =-.101893E-13
  in kB       1.46855     0.96458    10.40854    -0.07899     0.14101     0.13218
  largest force 25.3 meV/Å
point 8
DAV:  14    -0.878020315117E+03   -0.84256E-07   -0.13262E-06  3408   0.126E-02
   1 F= -.87802032E+03 E0= -.87802032E+03  d E =-.360745E-11
  in kB       1.56886     1.04739    10.36167    -0.07316     0.10078     0.10476
  largest force 7.4 meV/Å
point 9
DAV:  14    -0.878020291116E+03   -0.13145E-06   -0.16629E-06  3432   0.155E-02
   1 F= -.87802029E+03 E0= -.87802029E+03  d E =-.243121-120
  in kB       1.53583     1.07977    10.41573    -0.06882     0.10943     0.15528
  largest force 9.7 meV/Å
point 10
DAV:  14    -0.878020311492E+03   -0.13538E-06   -0.19111E-06  3456   0.185E-02
   1 F= -.87802031E+03 E0= -.87802031E+03  d E =-.222220-113
  in kB       1.48717     0.98406    10.47493    -0.06814     0.13796     0.12303
  largest force 12.8 meV/Å
point 11
DAV:  14    -0.878020333812E+03   -0.19922E-06   -0.23137E-06  3480   0.218E-02
   1 F= -.87802033E+03 E0= -.87802033E+03  d E =-.642039-108
  in kB       1.50751     1.02017    10.42314    -0.07435     0.12358     0.13952
  largest force 19.1 meV/Å
point 12
DAV:  14    -0.878020324415E+03   -0.11038E-06   -0.13007E-06  3264   0.177E-02
   1 F= -.87802032E+03 E0= -.87802032E+03  d E =-.608357-106
  in kB       1.55838     1.06533    10.43784    -0.07989     0.13143     0.12541
  largest force 15.6 meV/Å
point 13
DAV:  14    -0.878020340350E+03   -0.11805E-06   -0.12053E-06  3264   0.164E-02
   1 F= -.87802034E+03 E0= -.87802034E+03  d E =-.350196-103
  in kB       1.48939     0.98808    10.46295    -0.07153     0.13739     0.13029
  largest force 19.3 meV/Å
point 14
DAV:  14    -0.878020327024E+03   -0.10635E-06   -0.12370E-06  3264   0.130E-02
   1 F= -.87802033E+03 E0= -.87802033E+03  d E =-.564920-102
  in kB       1.51135     1.00857    10.42022    -0.07050     0.12902     0.13018
  largest force 17.7 meV/Å
point 15
DAV:  14    -0.878020337427E+03   -0.96457E-07   -0.97879E-07  3264   0.141E-02
   1 F= -.87802034E+03 E0= -.87802034E+03  d E =-.397017-100
  in kB       1.55351     1.04057    10.41175    -0.07095     0.12555     0.12623
  largest force 17.8 meV/Å
point 16
DAV:  14    -0.878020344329E+03   -0.11639E-06   -0.11881E-06  3264   0.173E-02
   1 F= -.87802034E+03 E0= -.87802034E+03  d E =-.169237E-98
  in kB       1.50734     1.02188    10.46387    -0.06790     0.13449     0.12101
  largest force 17.3 meV/Å
point 17
DAV:  14    -0.878020343417E+03   -0.79854E-07   -0.87655E-07  3264   0.138E-02
   1 F= -.87802034E+03 E0= -.87802034E+03  d E =-.108234E-97
  in kB       1.51829     1.02899    10.43526    -0.06597     0.13566     0.12327
  largest force 20.3 meV/Å
point 18
DAV:  14    -0.878020328841E+03   -0.10696E-06   -0.10239E-06  3264   0.167E-02
   1 F= -.87802033E+03 E0= -.87802033E+03  d E =-.407153E-96
  in kB       1.55147     1.03622    10.39398    -0.07649     0.12311     0.12007
  largest force 30.4 meV/Å
point 19
DAV:  14    -0.878020314651E+03   -0.12425E-06   -0.12381E-06  3312   0.220E-02
   1 F= -.87802031E+03 E0= -.87802031E+03  d E =-.268314E-95
  in kB       1.56776     1.04529    10.36230    -0.07433     0.10142     0.10442
  largest force 18.7 meV/Å
point 20
DAV:  16    -0.878020336230E+03    0.14764E-05   -0.16171E-05  5200   0.380E-02
   1 F= -.87802034E+03 E0= -.87802034E+03  d E =-.220383E-19
  in kB       1.55011     1.01846    10.40891    -0.07155     0.10252     0.10311
  largest force 3.2 meV/Å
point 21
DAV:  14    -0.878020315860E+03   -0.31090E-07   -0.34685E-07  3696   0.825E-03
   1 F= -.87802032E+03 E0= -.87802032E+03  d E =-.867659E-28
  in kB       1.56661     1.04583    10.36164    -0.07338     0.10205     0.10554
  largest force 3.3 meV/Å
```

The last point's cell, positions and forces are:

```
  volume of cell :      921.50
      direct lattice vectors                 reciprocal lattice vectors
     9.287027900  0.000000600  0.000295300     0.107677893 -0.061694726 -0.025588135
     4.629482600  8.079935500  0.000137600    -0.000000041  0.123763370  0.001041848
     2.859045000 -0.103376600 12.280447000    -0.000002589  0.000000097  0.081430864

 POSITION                                       TOTAL-FORCE (eV/Angst)
 -----------------------------------------------------------------------------------
      7.57205      6.95269     10.23474        -0.001735     -0.000857     -0.000239
     11.09357      1.54756     10.22215        -0.000101      0.000077      0.000159
     13.98275      7.34577     10.19322        -0.000023      0.000980      0.001127
      9.65836      0.99484      4.28050        -0.001222     -0.000956     -0.000623
     10.60045      3.66595      4.29527         0.001821      0.000600      0.000385
      7.83517      3.14708      4.33283        -0.000167     -0.000584      0.001085
      2.88782      0.97115      7.98166        -0.000299     -0.000868     -0.000118
      6.55868      6.35274      8.02330        -0.000470     -0.000265     -0.000167
      9.32528      0.44550      7.95280        -0.000868     -0.000820     -0.000715
      9.59177      4.27563      2.04399        -0.001783      0.001259      0.000823
      1.38459      1.56955      2.01695         0.000853      0.000506      0.000230
      7.78362      2.00959      2.07436         0.000796      0.000715      0.000120
      7.54322      1.54829     10.26848         0.000172      0.000578      0.000868
      6.47893      4.23301     10.25691        -0.002364     -0.000147     -0.000806
      4.71089      2.00298     10.27882        -0.000273     -0.001922     -0.001046
      5.00897      3.70653      4.34319        -0.001188     -0.000382     -0.000389
      5.91580      6.38408      4.19303         0.001104     -0.000517     -0.000207
     12.46131      5.85788      4.27731         0.000146      0.002858     -0.001700
      7.46098      3.66897      7.97365         0.002846     -0.001032      0.000850
      6.55131      0.96781      7.98030        -0.000717     -0.001593     -0.000054
      4.67934      3.11878      7.98266        -0.000442      0.000439     -0.000138
      4.90848      6.96148      1.97603         0.001436     -0.000701      0.000036
      5.99575      4.22085      2.06463         0.002043      0.001598      0.001575
     12.42142      4.62613      2.04563        -0.000295     -0.000198     -0.000245
     12.21265      4.30001     10.17213         0.000131     -0.001196      0.000568
     11.07756      6.92815     10.22202         0.001077     -0.000427      0.000245
      9.35846      4.62982     10.17915        -0.000261     -0.000757      0.001036
      9.63065      6.37661      4.27717        -0.000986      0.000482     -0.000084
      5.93071      0.97456      4.34318         0.000742     -0.000115      0.000314
      3.18083      0.39967      4.21570         0.000519      0.000200      0.000379
     12.09124      6.40960      7.99206         0.000552     -0.001053      0.000879
     11.22080      3.62298      7.94558        -0.000706      0.000868      0.000139
      9.29930      5.81177      7.93808         0.000260      0.002126      0.001891
      4.98273      1.57143      2.06084        -0.000048      0.000442     -0.000877
     10.70277      6.96166      2.03715         0.000500      0.000370     -0.000737
      7.79773      7.37300      1.95768         0.000076      0.002570      0.000076
      3.15338      2.53442      5.67903         0.000207     -0.001016     -0.000418
      9.32091      2.61911      6.57363         0.000618     -0.000551     -0.000535
      4.66730      5.27549      6.61274        -0.000968      0.000152     -0.001599
      3.20735      2.51251      0.35581        -0.001217     -0.001218     -0.001553
      7.74597      5.32226      5.65952         0.000381     -0.000177      0.000534
      9.35147      7.96671      6.57783         0.000185     -0.000777     -0.001329
      6.67068      0.89738      0.04676         0.000410     -0.000646      0.000863
     12.45312      7.98983      5.67819        -0.000403      0.000774      0.000932
      6.25996      2.60553      3.24489         0.001110      0.000754     -0.000155
     10.89324     -0.06744      9.06761         0.000546      0.000136     -0.000817
      9.36221      2.61198      3.12076        -0.000490     -0.000236     -0.000049
      7.78986     -0.06157      9.13955        -0.000435     -0.000402      0.001649
     10.89495      5.29510      3.16984         0.000160      0.000061     -0.001593
      6.22970      2.58120      9.11589        -0.000850      0.000495     -0.000949
      4.67630      5.25596      3.10534         0.000534     -0.000189     -0.001540
     12.44905      2.57648      9.17819         0.000113      0.000497     -0.000297
      6.22412      8.02558      3.12162        -0.000151      0.001242     -0.001350
     10.86485      5.24301      9.02657        -0.000317      0.000077      0.002791
      9.39631      7.98344      3.11135        -0.000153      0.000162     -0.001474
      7.79052      5.24014      9.14840        -0.000371      0.000949      0.001628
      7.70231      6.92086     12.24398        -0.000508     -0.002014      0.001208
     10.79763      7.08768     12.22018         0.000977      0.000910     -0.000487
      7.72217      4.20281      0.20236         0.000623     -0.000415      0.000704
     13.97055      5.37459     11.80394        -0.001128     -0.000845     -0.000807
 -----------------------------------------------------------------------------------
    total drift:                                0.003882     -0.000158      0.020669
```

Strain 4 is ε₄ = 1.5%.

```
point 1
DAV:  13    -0.878004477380E+03    0.17857E-06   -0.93562E-06  4640   0.324E-02
   1 F= -.87800448E+03 E0= -.87800448E+03  d E =-.259061E-73
  in kB      -1.84624    -1.69630    -1.93368     0.01725   -11.71404     0.02792
  largest force 218.5 meV/Å
point 2
DAV:  14    -0.878043193900E+03   -0.10400E-05   -0.13354E-05  5000   0.348E-02
   1 F= -.87804319E+03 E0= -.87804319E+03  d E =-.123587E-21
  in kB      -1.74600    -1.75401    -1.75086    -0.35717    -3.11307     0.03843
  largest force 22.3 meV/Å
point 3
DAV:  11    -0.878043000428E+03   -0.22899E-05   -0.20542E-05  5592   0.458E-02
   1 F= -.87804300E+03 E0= -.87804300E+03  d E =-.591747E-31
  in kB      -1.78032    -1.92287    -2.05276    -0.45352    -2.75929     0.05502
  largest force 8.6 meV/Å
point 4
DAV:  10    -0.878043515521E+03   -0.24156E-05   -0.29678E-05  5736   0.474E-02
   1 F= -.87804352E+03 E0= -.87804352E+03  d E =-.162476E-19
  in kB      -1.71308    -1.87423    -2.00292    -0.36905    -2.74593     0.05327
  largest force 10.9 meV/Å
point 5
DAV:  14    -0.878043509558E+03   -0.97170E-07   -0.10870E-06  3384   0.170E-02
   1 F= -.87804351E+03 E0= -.87804351E+03  d E =-.672948E-12
  in kB      -1.78318    -1.97199    -2.10729    -0.37120    -2.74700     0.02577
  largest force 9.5 meV/Å
point 6
DAV:  14    -0.878043533660E+03   -0.10087E-06   -0.10094E-06  3240   0.145E-02
   1 F= -.87804353E+03 E0= -.87804353E+03  d E =-.556577-114
  in kB      -1.77402    -1.95470    -2.07482    -0.36749    -2.76412     0.02695
  largest force 13.2 meV/Å
point 7
DAV:  14    -0.878043524313E+03   -0.13119E-06   -0.15006E-06  3384   0.164E-02
   1 F= -.87804352E+03 E0= -.87804352E+03  d E =-.272934-103
  in kB      -1.75383    -1.94911    -2.06220    -0.35530    -2.73080     0.03758
  largest force 12.6 meV/Å
point 8
DAV:  14    -0.878043533098E+03   -0.12592E-06   -0.13033E-06  3072   0.160E-02
   1 F= -.87804353E+03 E0= -.87804353E+03  d E =-.124221E-97
  in kB      -1.76858    -1.95904    -2.05500    -0.36761    -2.78065     0.02790
  largest force 9.2 meV/Å
point 9
DAV:  14    -0.878043535800E+03   -0.88257E-07   -0.93801E-07  3096   0.164E-02
   1 F= -.87804354E+03 E0= -.87804354E+03  d E =-.107107E-93
  in kB      -1.76876    -1.94462    -2.09165    -0.35228    -2.72450     0.03591
  largest force 15.6 meV/Å
point 10
DAV:  14    -0.878043529658E+03   -0.33186E-07   -0.86408E-07  3168   0.175E-02
   1 F= -.87804353E+03 E0= -.87804353E+03  d E =-.159938E-91
  in kB      -1.76852    -1.95782    -2.06387    -0.35902    -2.75482     0.02933
  largest force 13.7 meV/Å
point 11
DAV:  14    -0.878043528148E+03   -0.10434E-06   -0.11194E-06  3120   0.143E-02
   1 F= -.87804353E+03 E0= -.87804353E+03  d E =-.106673E-89
  in kB      -1.76683    -1.94661    -2.03391    -0.36345    -2.76830     0.03319
  largest force 10.1 meV/Å
point 12
DAV:  14    -0.878043535556E+03   -0.11223E-06   -0.10991E-06  3096   0.145E-02
   1 F= -.87804354E+03 E0= -.87804354E+03  d E =-.159418E-88
  in kB      -1.77652    -1.94461    -2.07380    -0.35464    -2.74971     0.03701
  largest force 6.8 meV/Å
point 13
DAV:  14    -0.878043485262E+03   -0.16359E-06   -0.16939E-06  3240   0.166E-02
   1 F= -.87804349E+03 E0= -.87804349E+03  d E =-.368963E-88
  in kB      -1.78498    -1.92439    -2.08390    -0.35930    -2.74751     0.05896
  largest force 14.5 meV/Å
point 14
DAV:  14    -0.878043535187E+03   -0.12348E-06   -0.13812E-06  3072   0.132E-02
   1 F= -.87804354E+03 E0= -.87804354E+03  d E =-.316656E-87
  in kB      -1.77275    -1.94986    -2.08492    -0.35871    -2.74876     0.03588
  largest force 6.1 meV/Å
point 15
DAV:  14    -0.878043527624E+03   -0.11291E-06   -0.11372E-06  3216   0.154E-02
   1 F= -.87804353E+03 E0= -.87804353E+03  d E =-.138878E-86
  in kB      -1.79146    -1.94735    -2.07703    -0.35729    -2.75319     0.04334
  largest force 26.6 meV/Å
point 16
DAV:  14    -0.878043510528E+03    0.44674E-07   -0.83813E-07  3120   0.171E-02
   1 F= -.87804351E+03 E0= -.87804351E+03  d E =-.108177E-86
  in kB      -1.77144    -1.92457    -2.05338    -0.35818    -2.75710     0.04161
  largest force 12.4 meV/Å
point 17
DAV:  14    -0.878043518269E+03   -0.10544E-06   -0.10375E-06  3216   0.153E-02
   1 F= -.87804352E+03 E0= -.87804352E+03  d E =-.328565E-86
  in kB      -1.77385    -1.95422    -2.06521    -0.35797    -2.75487     0.04732
  largest force 11.8 meV/Å
point 18
DAV:  14    -0.878043531239E+03   -0.55290E-07   -0.86817E-07  3096   0.139E-02
   1 F= -.87804353E+03 E0= -.87804353E+03  d E =-.820666E-86
  in kB      -1.76905    -1.93969    -2.06942    -0.35761    -2.74912     0.04746
  largest force 18.2 meV/Å
point 19
DAV:  14    -0.878043535547E+03   -0.96552E-07   -0.97717E-07  2928   0.162E-02
   1 F= -.87804354E+03 E0= -.87804354E+03  d E =-.173105E-85
  in kB      -1.76805    -1.94732    -2.08153    -0.35987    -2.74973     0.03494
  largest force 9.6 meV/Å
point 20
DAV:  14    -0.878043536216E+03   -0.35689E-07   -0.28160E-07  2784   0.754E-03
   1 F= -.87804354E+03 E0= -.87804354E+03  d E =-.261951E-85
  in kB      -1.77018    -1.94873    -2.08316    -0.36008    -2.74946     0.03534
  largest force 6.4 meV/Å
```

The last point's cell, positions and forces are:

```
  volume of cell :      930.76
      direct lattice vectors                 reciprocal lattice vectors
     9.287027900  0.000002800  0.000298300     0.107677892 -0.061508194 -0.024870942
     4.629482600  8.079936500  0.060738500    -0.000000041  0.123762596  0.000103209
     2.859045000 -0.010342900 12.403716600    -0.000002589 -0.000604561  0.080621090

 POSITION                                       TOTAL-FORCE (eV/Angst)
 -----------------------------------------------------------------------------------
      7.56172      6.99516     10.39614        -0.003204     -0.000953      0.000662
     11.09552      1.59435     10.32490        -0.000845      0.001056     -0.000538
     13.98275      7.41327     10.36002        -0.000891     -0.001271     -0.000103
      9.65827      1.01685      4.31060         0.000517      0.000133     -0.000123
     10.60294      3.69717      4.35812         0.001390     -0.000722      0.000230
      7.83376      3.17500      4.39734         0.000159     -0.001195     -0.000309
      2.88891      1.02869      8.07907        -0.001561      0.000570      0.000222
      6.55370      6.41038      8.17006        -0.000732     -0.000639      0.001048
      9.32277      0.50025      8.04916        -0.000620     -0.000007      0.000607
      9.58292      4.32213      2.11346        -0.000250      0.000224      0.001075
     10.66397      1.62243      2.04988         0.002247      0.000634      0.000876
      7.78318      2.05798      2.12134         0.000684     -0.000200      0.000148
      7.54063      1.60071     10.37285        -0.001627      0.000061      0.000417
      6.46722      4.28176     10.38145        -0.000166     -0.000052      0.000953
      4.70982      2.04867     10.38523        -0.001225      0.000047     -0.000492
      5.00623      3.73901      4.40291         0.001588      0.000427     -0.000341
      5.92215      6.41682      4.25517         0.001860      0.000053     -0.000125
     12.46277      5.90373      4.34446         0.000400      0.000239     -0.000262
      7.46838      3.72868      8.09853        -0.001219      0.000219      0.000689
      6.54566      1.02366      8.08083        -0.001905     -0.000660      0.000119
      4.67779      3.18095      8.09286        -0.000465      0.001919      0.000505
      4.91923      6.99446      2.02749         0.002113     -0.000402      0.000111
      6.00063      4.26578      2.12746         0.000676      0.000483      0.000119
     12.42004      4.66271      2.11122         0.000581      0.000308     -0.000178
     12.21195      4.34067     10.30856        -0.001551      0.000027     -0.000407
     11.09017      6.97459     10.39397        -0.001937      0.000631     -0.000716
      9.35373      4.67781     10.32303         0.000156     -0.000956     -0.000659
      9.62713      6.40874      4.35208         0.000944      0.001209     -0.000214
      5.92800      1.00197      4.37996         0.000497      0.000334     -0.000057
      3.17816      0.43656      4.23082         0.000898      0.001245     -0.000205
     12.09430      6.46559      8.14938        -0.001214      0.000264     -0.000501
     11.21447      3.68757      8.07108        -0.000634      0.000106     -0.001002
      9.29967      5.88055      8.08976        -0.000719     -0.001023     -0.000247
      4.99541      1.61540      2.09297         0.001323     -0.001219     -0.000469
     10.69834      7.00023      2.10865         0.001950      0.000781      0.000405
      7.80205      7.43752      2.01271         0.001031      0.000087      0.000316
      3.15263      2.56517      5.75136         0.001177      0.000566      0.000627
      9.32351      2.67390      6.66677        -0.000332      0.000609     -0.000470
      4.65983      5.33371      6.71936         0.000440      0.000106      0.000745
      3.21438      2.52477      0.37352         0.000953     -0.000143      0.000263
      7.74392      5.35850      5.75449         0.001157     -0.000693     -0.000298
      9.35139      8.01931      6.70363        -0.001137     -0.000079      0.000187
      6.70147      0.89288      0.06349         0.000136     -0.001191      0.000757
     12.45292      8.03220      5.79632         0.000398     -0.001275     -0.000260
      6.25960      2.64314      3.29602        -0.003916     -0.000270      0.000630
     15.52208      8.06645      9.22527         0.001730     -0.000640      0.000033
      9.36100      2.65043      3.17796        -0.001101      0.000098     -0.001037
      7.78787     -0.00577      9.23927         0.002100      0.000026     -0.000190
     10.89456      5.33359      3.23684        -0.003488      0.000483     -0.001485
      6.22697      2.63473      9.22698         0.003031      0.000321     -0.000694
      4.67595      5.29441      3.16992        -0.003330      0.001572     -0.000016
     12.44819      2.63015      9.28785         0.002338      0.000727     -0.001036
      6.22400      8.06398      3.18874         0.000527      0.001057     -0.000163
     10.86334      5.29655      9.17799         0.003097     -0.000962     -0.000648
      9.39690      8.02152      3.19191        -0.006098      0.000544     -0.001756
      7.78794      5.29376      9.28903         0.003099     -0.001371     -0.001659
      7.71287      7.00181     12.41023         0.003944      0.000036      0.002050
     10.80416      7.18693     12.39607        -0.004372     -0.002005     -0.000386
      7.71880      4.22969      0.25839         0.001431     -0.000054      0.002158
     13.95776      5.44418     11.94820        -0.000030      0.000782      0.001095
 -----------------------------------------------------------------------------------
    total drift:                                0.013680      0.002072      0.001485
```

Strain 4 reversed is ε₄ = −1.5%.

```
point 1
DAV:  12    -0.878004403224E+03   -0.14247E-05   -0.23681E-05  5856   0.406E-02
   1 F= -.87800440E+03 E0= -.87800440E+03  d E =-.122530E-48
  in kB      -1.92402    -1.61628    -1.48835    -0.03194    11.71623    -0.03787
  largest force 213.3 meV/Å
point 2
DAV:  14    -0.878043307896E+03   -0.13952E-05   -0.13790E-05  4848   0.401E-02
   1 F= -.87804331E+03 E0= -.87804331E+03  d E =-.315388E-35
  in kB      -2.03427    -1.71108    -1.43119     0.34370     3.09837    -0.10586
  largest force 21.6 meV/Å
point 3
DAV:  11    -0.878043258163E+03   -0.16353E-05   -0.14720E-05  5336   0.428E-02
   1 F= -.87804326E+03 E0= -.87804326E+03  d E =-.284631E-24
  in kB      -1.95035    -1.85989    -1.53592     0.44868     2.77409    -0.12885
  largest force 6.7 meV/Å
point 4
DAV:   8    -0.878043405768E+03    0.14801E-05   -0.77966E-06  4520   0.340E-02
   1 F= -.87804341E+03 E0= -.87804341E+03  d E =-.147097E-20
  in kB      -1.98885    -1.89414    -1.61088     0.41123     2.82972    -0.11837
  largest force 4.8 meV/Å
point 5
DAV:  14    -0.878043300648E+03   -0.12219E-06   -0.14103E-06  3336   0.171E-02
   1 F= -.87804330E+03 E0= -.87804330E+03  d E =-.766779E-16
  in kB      -1.97967    -1.89357    -1.60538     0.42761     2.86284    -0.11737
  largest force 15.0 meV/Å
point 6
DAV:  14    -0.878043398219E+03   -0.13021E-06   -0.13138E-06  3264   0.161E-02
   1 F= -.87804340E+03 E0= -.87804340E+03  d E =-.547892E-13
  in kB      -1.96763    -1.86877    -1.57422     0.42899     2.82568    -0.12253
  largest force 5.3 meV/Å
point 7
DAV:  14    -0.878043380837E+03   -0.97796E-07   -0.98056E-07  3168   0.160E-02
   1 F= -.87804338E+03 E0= -.87804338E+03  d E =-.536639E-11
  in kB      -1.98847    -1.89411    -1.60815     0.41564     2.82341    -0.11570
  largest force 18.6 meV/Å
point 8
DAV:  14    -0.878043389911E+03   -0.87814E-07   -0.95044E-07  3072   0.127E-02
   1 F= -.87804339E+03 E0= -.87804339E+03  d E =-.480912-122
  in kB      -1.98331    -1.89671    -1.59697     0.41189     2.82994    -0.11279
  largest force 23.8 meV/Å
point 9
DAV:  14    -0.878043402159E+03   -0.88847E-07   -0.98630E-07  3168   0.165E-02
   1 F= -.87804340E+03 E0= -.87804340E+03  d E =-.103921-117
  in kB      -1.96326    -1.86561    -1.57489     0.42633     2.82620    -0.10747
  largest force 25.8 meV/Å
point 10
DAV:  14    -0.878043424955E+03   -0.99084E-07   -0.10426E-06  3264   0.153E-02
   1 F= -.87804342E+03 E0= -.87804342E+03  d E =-.414856-114
  in kB      -1.97089    -1.87895    -1.59459     0.40980     2.82180    -0.10309
  largest force 8.6 meV/Å
point 11
DAV:  14    -0.878043431716E+03   -0.15111E-06   -0.15417E-06  3120   0.164E-02
   1 F= -.87804343E+03 E0= -.87804343E+03  d E =-.103281-110
  in kB      -1.99453    -1.90006    -1.58018     0.40813     2.79857    -0.11355
  largest force 8.7 meV/Å
point 12
DAV:  16    -0.877989225472E+03   -0.18900E-05   -0.21612E-05  6000   0.388E-02
   1 F= -.87798923E+03 E0= -.87798923E+03  d E =-.146141E-84
  in kB      -2.98310    -2.87165    -0.69712     0.37413     1.56883    -0.60031
  largest force 238.1 meV/Å
point 13
DAV:  15    -0.878043354502E+03   -0.19762E-06   -0.99117E-06  5160   0.373E-02
   1 F= -.87804335E+03 E0= -.87804335E+03  d E =-.117843-104
  in kB      -2.02519    -1.92327    -1.50810     0.40752     2.73485    -0.13157
  largest force 17.5 meV/Å
point 14
DAV:  14    -0.878043468128E+03   -0.11249E-06   -0.12548E-06  3456   0.172E-02
   1 F= -.87804347E+03 E0= -.87804347E+03  d E =-.797654-104
  in kB      -2.01237    -1.91532    -1.55861     0.40268     2.75954    -0.12059
  largest force 6.1 meV/Å
point 15
DAV:  14    -0.878043509524E+03   -0.65709E-07   -0.83312E-07  3456   0.151E-02
   1 F= -.87804351E+03 E0= -.87804351E+03  d E =-.121582-103
  in kB      -1.99564    -1.87622    -1.70147     0.39824     2.76304    -0.11380
  largest force 6.7 meV/Å
point 16
DAV:  14    -0.878043528424E+03   -0.11985E-06   -0.13139E-06  3120   0.199E-02
   1 F= -.87804353E+03 E0= -.87804353E+03  d E =-.447433-102
  in kB      -1.99209    -1.89555    -1.64871     0.39792     2.75537    -0.12934
  largest force 14.9 meV/Å
point 17
DAV:  14    -0.878043496529E+03   -0.14426E-06   -0.13883E-06  3264   0.171E-02
   1 F= -.87804350E+03 E0= -.87804350E+03  d E =-.209422-100
  in kB      -2.02325    -1.91381    -1.53011     0.39454     2.75852    -0.09591
  largest force 11.4 meV/Å
point 18
DAV:  14    -0.878043504588E+03   -0.11310E-06   -0.19695E-06  3480   0.207E-02
   1 F= -.87804350E+03 E0= -.87804350E+03  d E =-.100986E-99
  in kB      -1.98897    -1.90609    -1.62450     0.39180     2.77200    -0.10193
  largest force 10.5 meV/Å
point 19
DAV:  14    -0.878043406366E+03   -0.14127E-06   -0.18604E-06  3408   0.214E-02
   1 F= -.87804341E+03 E0= -.87804341E+03  d E =-.871278E-99
  in kB      -1.98231    -1.88868    -1.60601     0.41422     2.82757    -0.11745
  largest force 17.5 meV/Å
point 20
DAV:  14    -0.878043407668E+03   -0.52460E-07   -0.53406E-07  2880   0.108E-02
   1 F= -.87804341E+03 E0= -.87804341E+03  d E =-.502679E-98
  in kB      -1.98384    -1.88876    -1.60672     0.41365     2.82730    -0.11738
  largest force 11.8 meV/Å
```

The last point's cell, positions and forces are:

```
  volume of cell :      930.76
      direct lattice vectors                 reciprocal lattice vectors
     9.287027900 -0.000001600  0.000298300     0.107677893 -0.061888199 -0.025796415
     4.629482600  8.079934500 -0.060460500    -0.000000042  0.123778068  0.001959765
     2.859045000 -0.196410300 12.405267200    -0.000002589  0.000604755  0.080621092

 POSITION                                       TOTAL-FORCE (eV/Angst)
 -----------------------------------------------------------------------------------
      7.55880      6.88683     10.30047        -0.000059      0.000971      0.000196
     11.09652      1.49230     10.30907         0.000022      0.001013      0.000046
     13.98149      7.28640     10.23687         0.000208      0.000560      0.000278
      9.65310      0.96176      4.29639         0.000180     -0.000332     -0.000120
     10.60623      3.63945      4.29934         0.000003     -0.000306     -0.000727
      7.83521      3.11877      4.34833        -0.000348     -0.000301      0.000212
      2.88735      0.89892      8.06777         0.000403      0.000397      0.000132
      6.56005      6.28474      8.07372        -0.000038      0.000554      0.000299
      9.32522      0.38052      8.04762         0.000174      0.000849      0.000532
      9.58997      4.23569      2.04198         0.000305     -0.001039     -0.000997
      1.38394      1.53493      2.03194        -0.000498     -0.000830      0.000165
      7.78390      1.97957      2.08705        -0.000039     -0.001231      0.000703
      7.53917      1.49364     10.35337         0.000329      0.000847      0.000138
      6.47712      4.17753     10.31712         0.000272      0.000549      0.000077
      4.71024      1.95118     10.35317         0.000324      0.001512      0.000625
      5.00316      3.68265      4.34305        -0.000845     -0.001062     -0.000650
      5.92284      6.35616      4.16152        -0.000791     -0.000466      0.000419
     12.46368      5.83722      4.25888        -0.000346     -0.000675     -0.000441
      7.46757      3.59953      8.03984        -0.000284      0.001050      0.000129
      6.54884      0.89509      8.06765         0.000889      0.000980      0.000134
      4.67893      3.05527      8.04757         0.000375      0.000609      0.000469
      4.92076      6.91634      1.92938         0.000082     -0.000732     -0.000202
      5.99892      4.17883      2.06067        -0.000050     -0.000018      0.000570
      3.13321      4.59370      2.03110         0.000199     -0.000826     -0.000037
     12.20956      4.23944     10.24222         0.000195      0.000636     -0.000274
     11.08561      6.86954     10.28393        -0.000271      0.000474     -0.000883
      9.35882      4.57683     10.24843         0.000144      0.000955     -0.000096
      9.62388      6.34877      4.25679        -0.000057     -0.000324     -0.001149
      5.93071      0.94790      4.36949         0.000213     -0.000811     -0.000290
      3.17779      0.37145      4.23609         0.000310     -0.001038      0.000440
     12.09019      6.33986      8.04448         0.000128      0.000707     -0.000402
     11.21690      3.55695      8.01387         0.000130      0.000586     -0.000066
      9.30078      5.75529      7.99822         0.000338      0.000867      0.000070
      4.98213      1.53514      2.07826        -0.000082     -0.000308     -0.000333
     10.70338      6.92362      2.01459        -0.000577     -0.000388     -0.000858
      7.80255      7.34505      1.91005        -0.000527     -0.001803      0.000336
      3.15642      2.49534      5.71277        -0.000713     -0.000144      0.000357
      9.32362      2.55875      6.62036        -0.000310      0.000004      0.000777
      4.66310      5.21731      6.64552         0.000408     -0.000587      0.000036
      3.18802      2.48877      0.34325        -0.000086      0.000985      0.000782
      7.74391      5.29200      5.67535        -0.000039      0.000573      0.000334
      9.35414      7.90611      6.58483         0.000558      0.000380     -0.000219
      6.66760      0.91140      0.03857         0.000469      0.000370      0.000013
     12.45399      7.95842      5.67500         0.000373     -0.000312      0.000178
      6.26014      2.57374      3.25676         0.000140     -0.009055     -0.000627
     10.89280     -0.13063      9.17010         0.000629      0.009701      0.000943
      9.36150      2.58075      3.13455        -0.000325     -0.010736     -0.001871
      7.78979     -0.12386      9.23833         0.000266      0.010290     -0.000403
     10.89464      5.26375      3.15688         0.000408     -0.010005     -0.001353
      6.22984      2.52036      9.18812         0.001128      0.010302     -0.000990
      4.67694      5.22445      3.08822        -0.001029     -0.011267     -0.001358
     12.44793      2.51516      9.24815        -0.000690      0.010032     -0.000281
      6.22434      7.99266      3.07685        -0.000057     -0.010775      0.002465
     10.86445      5.18223      9.09373         0.001149      0.010422     -0.001298
      9.39639      7.95240      3.07845         0.000227     -0.009810      0.001391
      7.79253      5.17896      9.20723        -0.000163      0.011683     -0.001346
      7.69653      6.81885     12.31681        -0.003158      0.000962      0.002306
     10.80745      7.00106     12.28913        -0.000693     -0.003449      0.001689
      7.72571      4.21112      0.18406         0.000212      0.000706     -0.000236
     13.98253      5.30458     11.86958         0.000883     -0.001896      0.000269
 -----------------------------------------------------------------------------------
    total drift:                                0.000584      0.011009     -0.005166
```

Strain 5 is ε₅ = 1.5%.

```
point 1
DAV:  12    -0.878002534331E+03    0.27581E-06   -0.18314E-05  5536   0.491E-02
   1 F= -.87800253E+03 E0= -.87800253E+03  d E =-.139491E-54
  in kB      -1.54624    -1.83423    -1.51306     0.00417     0.03300   -12.17831
  largest force 223.8 meV/Å
point 2
DAV:  13    -0.878040807697E+03   -0.12242E-05   -0.22926E-05  5648   0.483E-02
   1 F= -.87804081E+03 E0= -.87804081E+03  d E =-.924142E-18
  in kB      -1.43203    -2.47924    -1.78146    -0.01503     0.06444    -3.66731
  largest force 21.4 meV/Å
point 3
DAV:   8    -0.878041111102E+03    0.70424E-06   -0.14289E-05  5144   0.332E-02
   1 F= -.87804111E+03 E0= -.87804111E+03  d E =-.106390E-30
  in kB      -1.52665    -2.46442    -1.97124    -0.00484     0.06903    -3.34514
  largest force 7.1 meV/Å
point 4
DAV:   8    -0.878041149885E+03    0.12206E-05   -0.70224E-06  4520   0.360E-02
   1 F= -.87804115E+03 E0= -.87804115E+03  d E =-.314808E-21
  in kB      -1.55512    -2.47943    -1.95834    -0.00828     0.06766    -3.26739
  largest force 5.8 meV/Å
point 5
DAV:  16    -0.877937833568E+03   -0.15230E-05   -0.17558E-05  5432   0.398E-02
   1 F= -.87793783E+03 E0= -.87793783E+03  d E =-.147066E-11
  in kB      -2.75995    -3.00296    -1.15366    -0.23914     0.17438     0.26331
  largest force 261.2 meV/Å
point 6
DAV:  16    -0.878041024520E+03   -0.16648E-05   -0.18352E-05  5352   0.379E-02
   1 F= -.87804102E+03 E0= -.87804102E+03  d E =-.764469-121
  in kB      -1.45063    -2.36622    -1.78797    -0.01336     0.06826    -3.23737
  largest force 6.8 meV/Å
point 7
DAV:  14    -0.878041043377E+03   -0.14024E-06   -0.14646E-06  3456   0.182E-02
   1 F= -.87804104E+03 E0= -.87804104E+03  d E =-.222441-115
  in kB      -1.55583    -2.48447    -1.91310    -0.00767     0.06505    -3.24564
  largest force 11.6 meV/Å
point 8
DAV:  14    -0.878033518252E+03    0.56620E-06   -0.42067E-06  4304   0.442E-02
   1 F= -.87803352E+03 E0= -.87803352E+03  d E =-.259327-119
  in kB      -1.74472    -2.88581    -2.77362     0.12956    -0.04504    -3.57305
  largest force 56.4 meV/Å
point 9
DAV:  14    -0.878041069136E+03    0.20330E-05   -0.58401E-06  4424   0.366E-02
   1 F= -.87804107E+03 E0= -.87804107E+03  d E =-.106814-108
  in kB      -1.56758    -2.52091    -2.00071     0.00246     0.05534    -3.29426
  largest force 10.9 meV/Å
point 10
DAV:  14    -0.878041112108E+03   -0.13234E-06   -0.14468E-06  3456   0.182E-02
   1 F= -.87804111E+03 E0= -.87804111E+03  d E =-.298473-106
  in kB      -1.55111    -2.51871    -1.98821     0.00052     0.06923    -3.32130
  largest force 21.4 meV/Å
point 11
DAV:  14    -0.878041078039E+03   -0.12543E-06   -0.12946E-06  3360   0.165E-02
   1 F= -.87804108E+03 E0= -.87804108E+03  d E =-.115301-104
  in kB      -1.52695    -2.48416    -1.90394    -0.01962     0.05254    -3.28852
  largest force 30.8 meV/Å
point 12
DAV:  14    -0.878041061500E+03   -0.13992E-06   -0.17084E-06  3336   0.176E-02
   1 F= -.87804106E+03 E0= -.87804106E+03  d E =-.283641-103
  in kB      -1.50558    -2.45953    -1.90441     0.00298     0.09847    -3.28976
  largest force 11.4 meV/Å
point 13
DAV:  14    -0.878041066581E+03   -0.72549E-07   -0.14817E-06  3456   0.182E-02
   1 F= -.87804107E+03 E0= -.87804107E+03  d E =-.903919-102
  in kB      -1.55150    -2.50161    -1.99186    -0.01841     0.02335    -3.34237
  largest force 9.9 meV/Å
point 14
DAV:  14    -0.878041133438E+03   -0.92106E-07   -0.96351E-07  3288   0.163E-02
   1 F= -.87804113E+03 E0= -.87804113E+03  d E =-.110051-100
  in kB      -1.54142    -2.49810    -1.97001    -0.01139     0.05632    -3.30297
  largest force 14.3 meV/Å
point 15
DAV:  14    -0.878041108770E+03   -0.44776E-07   -0.88294E-07  3120   0.182E-02
   1 F= -.87804111E+03 E0= -.87804111E+03  d E =-.592596-100
  in kB      -1.54315    -2.49478    -1.97848    -0.02344     0.05080    -3.29662
  largest force 23.2 meV/Å
point 16
DAV:  14    -0.878041137111E+03   -0.10032E-06   -0.10260E-06  2976   0.147E-02
   1 F= -.87804114E+03 E0= -.87804114E+03  d E =-.293310E-99
  in kB      -1.54248    -2.49063    -1.95707    -0.01862     0.05165    -3.31343
  largest force 19.2 meV/Å
point 17
DAV:  14    -0.878041125691E+03   -0.10167E-06   -0.10516E-06  3144   0.159E-02
   1 F= -.87804113E+03 E0= -.87804113E+03  d E =-.912708E-99
  in kB      -1.54847    -2.49238    -1.95646    -0.01115     0.04022    -3.31398
  largest force 32.4 meV/Å
point 18
DAV:  14    -0.878041140128E+03   -0.12410E-06   -0.12004E-06  3048   0.136E-02
   1 F= -.87804114E+03 E0= -.87804114E+03  d E =-.472380E-98
  in kB      -1.53196    -2.48398    -1.95817    -0.01620     0.05369    -3.30668
  largest force 23.8 meV/Å
point 19
DAV:  14    -0.878041148486E+03   -0.40061E-07   -0.15825E-06  3312   0.184E-02
   1 F= -.87804115E+03 E0= -.87804115E+03  d E =-.112062E-97
  in kB      -1.55655    -2.47444    -1.95974    -0.01054     0.06900    -3.27095
  largest force 11.1 meV/Å
point 20
DAV:  14    -0.878041149114E+03   -0.25684E-06   -0.31952E-06  4216   0.261E-02
   1 F= -.87804115E+03 E0= -.87804115E+03  d E =-.186490E-31
  in kB      -1.67350    -2.59307    -2.08173    -0.01069     0.06988    -3.27086
  largest force 5.3 meV/Å
point 21
DAV:  14    -0.878041149011E+03   -0.45970E-07   -0.44505E-07  3840   0.107E-02
   1 F= -.87804115E+03 E0= -.87804115E+03  d E =-.171692E-31
  in kB      -1.56754    -2.48744    -1.97196    -0.01051     0.06946    -3.27128
  largest force 5.5 meV/Å
point 22
DAV:  14    -0.878041149505E+03   -0.18546E-07   -0.16766E-07  3456   0.679E-03
   1 F= -.87804115E+03 E0= -.87804115E+03  d E =-.459180E-19
  in kB      -1.55835    -2.47793    -1.96330    -0.01075     0.06936    -3.27126
  largest force 5.5 meV/Å
```

The last point's cell, positions and forces are:

```
  volume of cell :      930.76
      direct lattice vectors                 reciprocal lattice vectors
     9.287030100  0.000000600  0.069951000     0.107873953 -0.061694726 -0.026141308
     4.629483600  8.079935500  0.034860100    -0.000007777  0.123763370  0.001031487
     2.952078700 -0.103376600 12.425934700    -0.000607248  0.000000097  0.080621110

 POSITION                                       TOTAL-FORCE (eV/Angst)
 -----------------------------------------------------------------------------------
      7.61233      6.94252     10.41014        -0.001045     -0.000344     -0.000931
     11.15166      1.54768     10.40014        -0.000181      0.000869     -0.000798
     14.03454      7.35407     10.40594         0.001218     -0.000383     -0.000506
      9.68030      0.99007      4.37478        -0.000102     -0.000645      0.000040
     10.63126      3.66434      4.40149        -0.000020      0.000612      0.000189
      7.85913      3.14511      4.43088         0.002019     -0.000258     -0.000374
      2.95418      0.96481      8.09530        -0.001023     -0.001121      0.000650
      6.62176      6.34656      8.17813         0.000257      0.000507      0.000531
      9.39301      0.44019      8.11697        -0.001416      0.000058      0.000406
      9.62090      4.27826      2.14595         0.000049     -0.000471      0.001042
      1.41872      1.57439      2.04897         0.000112      0.000564      0.001141
      7.81903      2.01700      2.15969        -0.001201      0.000382      0.000633
      7.59487      1.55178     10.41475        -0.000696     -0.000104     -0.000819
      6.52923      4.22795     10.40200        -0.000850      0.000160     -0.000210
      4.76259      2.00596     10.40426         0.000774      0.000672     -0.000040
      5.02902      3.71052      4.41182         0.000558     -0.000177     -0.000868
      5.94540      6.38411      4.25529         0.000270      0.000990     -0.000575
     12.48421      5.86731      4.39456         0.001188      0.001120     -0.000557
      7.53428      3.66941      8.12720         0.000189     -0.000460      0.000761
      6.61356      0.96031      8.12180         0.000303      0.000644     -0.000083
      4.74661      3.11762      8.09946        -0.001132      0.000269      0.000438
      4.95956      6.95281      2.01699        -0.000178     -0.000550      0.000830
      6.03596      4.22060      2.14118        -0.000638      0.000324      0.000566
      3.17128      4.63101      2.08939        -0.000838      0.000311      0.000069
     12.27605      4.29928     10.35416         0.000183     -0.001084     -0.000862
     11.14256      6.92599     10.42089        -0.000527      0.000410     -0.001280
      9.41381      4.63268     10.36352         0.001389      0.000140     -0.001167
      9.65135      6.37683      4.37561         0.000916     -0.000948     -0.000024
      5.95758      0.97076      4.41879        -0.000197      0.000584      0.000046
      3.20160      0.40075      4.26136         0.001565      0.000002     -0.000345
     12.15552      6.40733      8.18413         0.000078     -0.001014     -0.000386
     11.27667      3.62090      8.12662         0.000102      0.001430      0.000324
      9.36646      5.81870      8.11563        -0.001730     -0.000262      0.000301
      5.01891      1.57768      2.12905         0.000250     -0.000680      0.001070
     10.73618      6.96264      2.13967         0.000454      0.000753      0.000999
      7.83849      7.38520      2.02603        -0.000933     -0.000101      0.001102
      3.18511      2.52877      5.75475         0.000415      0.000600     -0.000572
      9.37806      2.61608      6.70991         0.001007      0.000174      0.000546
      4.72085      5.27771      6.71721         0.000213      0.001419     -0.000507
      3.23619      2.51935      0.37541        -0.000257     -0.000340      0.000445
      7.77776      5.32528      5.77503        -0.000058     -0.000468     -0.000141
      9.41298      7.96188      6.71714        -0.000647     -0.000174      0.000025
      6.70276      0.88695      0.11251         0.000075     -0.000816      0.000052
     12.48807      7.99210      5.82927        -0.000698      0.000746     -0.000304
      6.29042      2.60688      3.32533         0.000024      0.000190      0.000969
     10.95243     -0.07025      9.25103         0.002510      0.001481     -0.001236
      9.39173      2.61372      3.22183        -0.001408     -0.001010      0.000168
      7.84963     -0.06191      9.29642         0.001478      0.000079     -0.001306
     10.92510      5.29678      3.27418        -0.001247      0.000048      0.000576
      6.28781      2.57933      9.25185        -0.000163      0.000496     -0.001250
      4.70572      5.25864      3.16457        -0.000840     -0.001097      0.001819
     12.50940      2.57566      9.35744         0.000239     -0.001261     -0.001533
      6.25554      8.02591      3.18153        -0.001163      0.001694     -0.000450
     10.92430      5.24200      9.21602         0.000143      0.000782     -0.000571
      9.42666      7.98599      3.20821        -0.000331     -0.002754     -0.000253
      7.85261      5.23848      9.31269         0.001275     -0.001375     -0.000700
      7.79874      6.91401     12.42382         0.000351      0.004396      0.000707
     10.90311      7.09062     12.42895        -0.001245     -0.004940      0.002136
      7.74351      4.21028      0.27456         0.001394     -0.000074      0.000092
     14.03238      5.36978     12.01167        -0.000236      0.000004     -0.000023
 -----------------------------------------------------------------------------------
    total drift:                                0.007929      0.004089     -0.004028
```

Strain 5 reversed is ε₅ = −1.5%.

```
point 1
DAV:  27    -0.878002632399E+03   -0.15015E-05   -0.17476E-05  5552   0.416E-02
   1 F= -.87800263E+03 E0= -.87800263E+03  d E =-.191297E-23
  in kB      -3.05463    -3.22626    -3.40807    -0.02116    -0.03530    12.19638
  largest force 224.0 meV/Å
point 2
DAV:  13    -0.878040905219E+03   -0.52585E-06   -0.24628E-05  5664   0.413E-02
   1 F= -.87804091E+03 E0= -.87804091E+03  d E =-.127682-123
  in kB      -2.07975    -1.31734    -1.29216     0.00664    -0.09375     3.65479
  largest force 23.8 meV/Å
point 3
DAV:  10    -0.878041108744E+03   -0.11256E-05   -0.22648E-05  6120   0.517E-02
   1 F= -.87804111E+03 E0= -.87804111E+03  d E =-.434779-110
  in kB      -2.25646    -1.22555    -1.56470    -0.01601    -0.08425     3.42044
  largest force 15.7 meV/Å
point 4
DAV:  10    -0.878041206988E+03    0.83315E-06   -0.10709E-05  4872   0.404E-02
   1 F= -.87804121E+03 E0= -.87804121E+03  d E =-.548133-102
  in kB      -2.28036    -1.28389    -1.69086     0.00141    -0.07792     3.25652
  largest force 8.4 meV/Å
point 5
DAV:  14    -0.878041268583E+03   -0.15668E-06   -0.16969E-06  3336   0.241E-02
   1 F= -.87804127E+03 E0= -.87804127E+03  d E =-.601670E-96
  in kB      -2.27823    -1.31140    -1.58403     0.00937    -0.08409     3.35151
  largest force 17.4 meV/Å
point 6
DAV:  14    -0.878041250516E+03   -0.15233E-06   -0.15212E-06  3192   0.176E-02
   1 F= -.87804125E+03 E0= -.87804125E+03  d E =-.533736E-91
  in kB      -2.25268    -1.29669    -1.60534     0.00839    -0.06695     3.34801
  largest force 27.0 meV/Å
point 7
DAV:  14    -0.878041154483E+03   -0.12734E-06   -0.16230E-06  3528   0.168E-02
   1 F= -.87804115E+03 E0= -.87804115E+03  d E =-.866015E-88
  in kB      -2.29371    -1.28713    -1.68606    -0.02576    -0.14867     3.26418
  largest force 8.9 meV/Å
point 8
DAV:  14    -0.878041259597E+03   -0.12205E-05   -0.12356E-05  4408   0.152E-02
   1 F= -.87804126E+03 E0= -.87804126E+03  d E =-.378532E-85
  in kB      -2.27782    -1.28017    -1.61935     0.01516    -0.09316     3.27869
  largest force 6.3 meV/Å
point 9
DAV:  14    -0.878041258176E+03   -0.15317E-06   -0.14936E-06  3212   0.181E-02
   1 F= -.87804126E+03 E0= -.87804126E+03  d E =-.106149E-83
  in kB      -2.27133    -1.29911    -1.59301    -0.00508    -0.11016     3.31743
  largest force 23.2 meV/Å
point 10
DAV:  14    -0.878041257266E+03   -0.88221E-07   -0.10366E-06  3144   0.145E-02
   1 F= -.87804126E+03 E0= -.87804126E+03  d E =-.166922E-82
  in kB      -2.27365    -1.28715    -1.60271    -0.00754    -0.09096     3.30856
  largest force 27.6 meV/Å
point 11
DAV:  14    -0.878041262258E+03   -0.60376E-07   -0.88740E-07  3264   0.135E-02
   1 F= -.87804126E+03 E0= -.87804126E+03  d E =-.185572E-81
  in kB      -2.28260    -1.28218    -1.62332     0.00864    -0.08598     3.26795
  largest force 20.4 meV/Å
point 12
DAV:  14    -0.878041272829E+03   -0.85842E-07   -0.10128E-06  3096   0.168E-02
   1 F= -.87804127E+03 E0= -.87804127E+03  d E =-.709419E-81
  in kB      -2.27879    -1.30621    -1.60131    -0.00218    -0.09654     3.28226
  largest force 21.7 meV/Å
point 13
DAV:  14    -0.878041272792E+03   -0.92630E-07   -0.10921E-06  3024   0.143E-02
   1 F= -.87804127E+03 E0= -.87804127E+03  d E =-.230474E-80
  in kB      -2.27104    -1.28259    -1.58438    -0.00053    -0.08372     3.30513
  largest force 7.3 meV/Å
point 14
DAV:  14    -0.878041250620E+03   -0.80807E-07   -0.92598E-07  3240   0.148E-02
   1 F= -.87804125E+03 E0= -.87804125E+03  d E =-.379133E-80
  in kB      -2.27757    -1.26742    -1.59897     0.00953    -0.08054     3.28688
  largest force 20.4 meV/Å
point 15
DAV:  14    -0.878041277723E+03   -0.12906E-06   -0.12300E-06  2880   0.143E-02
   1 F= -.87804128E+03 E0= -.87804128E+03  d E =-.859787E-80
  in kB      -2.28324    -1.28312    -1.61785     0.00581    -0.08687     3.28432
  largest force 21.9 meV/Å
point 16
DAV:  14    -0.878041261529E+03   -0.10539E-06   -0.10628E-06  3120   0.152E-02
   1 F= -.87804126E+03 E0= -.87804126E+03  d E =-.199048E-79
  in kB      -2.27825    -1.28587    -1.57353     0.01109    -0.09808     3.28245
  largest force 23.1 meV/Å
point 17
DAV:  14    -0.878041261378E+03   -0.10156E-06   -0.10262E-06  3000   0.161E-02
   1 F= -.87804126E+03 E0= -.87804126E+03  d E =-.846511E-79
  in kB      -2.28543    -1.30574    -1.57510     0.00451    -0.08810     3.27864
  largest force 26.3 meV/Å
point 18
DAV:  14    -0.878041258545E+03    0.22686E-06   -0.27268E-06  4136   0.247E-02
   1 F= -.87804126E+03 E0= -.87804126E+03  d E =-.246873E-28
  in kB      -2.33978    -1.34135    -1.67896     0.01485    -0.09198     3.27938
  largest force 7.1 meV/Å
point 19
DAV:  14    -0.878041283270E+03   -0.89734E-07   -0.88175E-07  3840   0.129E-02
   1 F= -.87804128E+03 E0= -.87804128E+03  d E =-.703945E-20
  in kB      -2.26923    -1.27132    -1.59264     0.00305    -0.07695     3.29047
  largest force 19.7 meV/Å
point 20
DAV:  14    -0.878041259626E+03   -0.11088E-06   -0.10601E-06  3456   0.130E-02
   1 F= -.87804126E+03 E0= -.87804126E+03  d E =-.736954E-14
  in kB      -2.28256    -1.28406    -1.62577     0.01557    -0.09253     3.27886
  largest force 34.3 meV/Å
point 21
DAV:  14    -0.878041260087E+03   -0.25619E-07   -0.21599E-07  3384   0.657E-03
   1 F= -.87804126E+03 E0= -.87804126E+03  d E =-.280130E-11
  in kB      -2.27717    -1.27888    -1.62014     0.01526    -0.09184     3.27979
  largest force 14.7 meV/Å
```

The last point's cell, positions and forces are:

```
  volume of cell :      930.76
      direct lattice vectors                 reciprocal lattice vectors
     9.287025700  0.000000600 -0.069354400     0.107493947 -0.061694727 -0.024526049
     4.629481600  8.079935500 -0.034582100     0.000007695  0.123763370  0.001031487
     2.766011300 -0.103376600 12.383049100     0.000602069  0.000000097  0.080621071

 POSITION                                       TOTAL-FORCE (eV/Angst)
 -----------------------------------------------------------------------------------
      7.50846      6.94338     10.28708         0.001177      0.002070     -0.000837
     11.04107      1.54462     10.23390         0.000478     -0.001295      0.000868
     13.93021      7.35006     10.19142        -0.003184     -0.000864     -0.001866
      9.63030      0.98489      4.23229         0.002871      0.001451      0.000513
     10.57688      3.66849      4.25569         0.001571     -0.001137     -0.001112
      7.80859      3.14517      4.31452        -0.000257      0.001263     -0.001473
      2.82289      0.96761      8.05163        -0.001020      0.000967      0.000342
      6.49249      6.35403      8.06556        -0.002554     -0.001214      0.000930
      9.25567      0.44565      7.98077         0.000891     -0.000012      0.000657
      9.55122      4.27509      2.00869         0.000994      0.000939      0.000096
     10.62844      1.57844      1.96303         0.001082     -0.001244     -0.000291
      7.74700      2.01701      2.04884         0.003274      0.000698      0.000998
      7.48565      1.54777     10.31134        -0.001724      0.000613     -0.001253
      6.41673      4.23641     10.29670         0.000201     -0.001522      0.000466
      4.65797      1.99973     10.33392        -0.002762     -0.000816     -0.001758
      4.97892      3.70737      4.33438         0.002409      0.000512      0.001312
      5.89754      6.38543      4.16230         0.001655     -0.001590      0.000011
     12.44050      5.87032      4.20821        -0.000297      0.000448     -0.000608
      7.40208      3.66426      8.01052        -0.001459      0.001105     -0.000009
      6.48157      0.96347      8.02670        -0.002959     -0.001435      0.000937
      4.61131      3.12364      8.04077        -0.000303     -0.000854      0.001629
      4.88051      6.95312      1.93975        -0.000228      0.001493      0.001899
      5.96197      4.22053      2.04739         0.001645     -0.001153      0.000939
     12.38094      4.62114      1.98354         0.003191      0.000434      0.001579
     12.14704      4.28664     10.19516        -0.003501      0.000578     -0.000146
     11.03358      6.92225     10.25680         0.001087     -0.000881      0.000294
      9.29988      4.62722     10.20685        -0.002236     -0.000850     -0.001779
      9.59885      6.37705      4.23292         0.001483      0.000369     -0.000730
      5.89999      0.97535      4.33046         0.002331     -0.002253     -0.000949
      3.15341      0.40378      4.20544        -0.000305      0.001355     -0.001508
     12.02983      6.40377      8.00909        -0.001235      0.000903      0.000452
     11.15574      3.62878      7.95701        -0.002073     -0.001479      0.000835
      9.23486      5.82198      7.97150         0.000163     -0.000045      0.001278
      4.95788      1.56861      2.04160         0.000977      0.000503      0.000953
     10.66497      6.95752      1.98298         0.000063     -0.001285     -0.000205
      7.76556      7.39086      1.89774         0.001945      0.002816     -0.001263
      3.12336      2.52825      5.70980        -0.001025     -0.000795      0.000738
      9.26851      2.61679      6.57721        -0.001937      0.000697     -0.000015
      4.60184      5.27370      6.64757        -0.000264      0.000508      0.001519
      3.16755      2.49842      0.34485        -0.000736     -0.001601     -0.000596
      7.71002      5.32239      5.65476         0.000961     -0.001689      0.000700
      9.29294      7.96436      6.57107        -0.000213      0.000771      0.000631
      6.67315      0.90457     -0.00330        -0.000630     -0.003288      0.000744
     12.41917      7.99509      5.64199         0.001836     -0.002363     -0.001636
      6.22803      2.60608      3.22742         0.001021     -0.000453      0.000380
     10.83335     -0.06851      9.08425         0.000816      0.000621     -0.000725
      9.32983      2.61310      3.09048        -0.000604      0.001482     -0.000919
      7.72856     -0.06244      9.18171         0.002676      0.002690     -0.000410
     10.86281      5.29631      3.11881         0.000339      0.000160     -0.000549
      6.16988      2.58124      9.16338         0.001202     -0.002175      0.000199
      4.64562      5.25629      3.09400        -0.000738     -0.001289      0.000418
     12.38755      2.57522      9.17786         0.000807     -0.002030      0.000593
      6.19210      8.02638      3.08438        -0.000884     -0.001823      0.000554
     10.80442      5.24207      9.05458         0.001915      0.000950     -0.000303
      9.36547      7.98368      3.06188        -0.001562     -0.001061      0.000613
      7.72875      5.23973      9.18289         0.001122      0.000829     -0.000084
      7.61187      6.90388     12.30339         0.000674      0.000864      0.001659
     10.70964      7.09456     12.25632        -0.008465      0.011590     -0.003367
      7.69698      4.22456      0.16690         0.000972     -0.001004     -0.001260
     13.90838      5.38006     11.80347        -0.000673     -0.000179     -0.000086
 -----------------------------------------------------------------------------------
    total drift:                               -0.000505     -0.001798     -0.006029
```

Strain 6 is ε₆ = 1.5%.

```
point 1
DAV:  14    -0.878000831715E+03    0.18097E-05   -0.49809E-06  4192   0.452E-02
   1 F= -.87800083E+03 E0= -.87800083E+03  d E =-.565337E-59
  in kB      -2.17898    -2.05145    -2.23777   -12.43588     0.03045     0.00565
  largest force 362.7 meV/Å
point 2
DAV:  12    -0.878028212082E+03    0.17475E-06   -0.92847E-06  4960   0.335E-02
   1 F= -.87802821E+03 E0= -.87802821E+03  d E =-.245829E-29
  in kB      -1.84987    -1.84378    -1.88773    -6.02405    -0.33767    -0.03940
  largest force 13.4 meV/Å
point 3
DAV:   9    -0.878028260082E+03   -0.25261E-05   -0.25562E-05  6056   0.417E-02
   1 F= -.87802826E+03 E0= -.87802826E+03  d E =-.443856E-17
  in kB      -1.84094    -1.87956    -1.83092    -5.97052    -0.28546    -0.02721
  largest force 16.6 meV/Å
point 4
DAV:   9    -0.878028312380E+03   -0.18700E-05   -0.23062E-05  5848   0.554E-02
   1 F= -.87802831E+03 E0= -.87802831E+03  d E =-.255292E-34
  in kB      -1.84574    -1.90157    -1.82833    -6.03818    -0.37222    -0.01484
  largest force 19.1 meV/Å
point 5
DAV:  14    -0.878028287794E+03   -0.21482E-06   -0.27253E-06  3456   0.263E-02
   1 F= -.87802829E+03 E0= -.87802829E+03  d E =-.225493E-22
  in kB      -1.81468    -1.84957    -1.87372    -6.06804    -0.29889    -0.02552
  largest force 17.3 meV/Å
point 6
DAV:  14    -0.878028308738E+03   -0.42644E-06   -0.44937E-06  3704   0.159E-02
   1 F= -.87802831E+03 E0= -.87802831E+03  d E =-.169493E-16
  in kB      -1.82473    -1.88326    -1.82818    -6.09788    -0.33292    -0.03205
  largest force 11.1 meV/Å
point 7
DAV:  14    -0.878028205737E+03   -0.12317E-06   -0.16664E-06  3792   0.202E-02
   1 F= -.87802821E+03 E0= -.87802821E+03  d E =-.492685E-13
  in kB      -1.91062    -1.88572    -1.81505    -6.11101    -0.35715     0.05225
  largest force 11.4 meV/Å
point 8
DAV:  14    -0.878028356925E+03   -0.21977E-06   -0.25753E-06  3456   0.222E-02
   1 F= -.87802836E+03 E0= -.87802836E+03  d E =-.763618-125
  in kB      -1.84546    -1.86864    -1.85087    -6.08490    -0.34481    -0.00872
  largest force 15.5 meV/Å
point 9
DAV:  14    -0.878028322401E+03   -0.16155E-06   -0.17380E-06  3192   0.148E-02
   1 F= -.87802832E+03 E0= -.87802832E+03  d E =-.212978-117
  in kB      -1.86945    -1.86329    -1.83679    -6.10932    -0.35986     0.02082
  largest force 14.7 meV/Å
point 10
DAV:  14    -0.878028347140E+03   -0.11278E-06   -0.11797E-06  3192   0.158E-02
   1 F= -.87802835E+03 E0= -.87802835E+03  d E =-.258914-111
  in kB      -1.87065    -1.87931    -1.84459    -6.11820    -0.34992     0.01159
  largest force 16.0 meV/Å
point 11
DAV:  14    -0.878028335656E+03   -0.10670E-06   -0.11095E-06  3192   0.166E-02
   1 F= -.87802834E+03 E0= -.87802834E+03  d E =-.181412-106
  in kB      -1.85668    -1.88252    -1.87102    -6.10714    -0.35080    -0.00478
  largest force 29.1 meV/Å
point 12
DAV:  14    -0.878028350559E+03   -0.92223E-07   -0.93118E-07  3072   0.123E-02
   1 F= -.87802835E+03 E0= -.87802835E+03  d E =-.117367-101
  in kB      -1.85096    -1.86771    -1.85780    -6.10986    -0.35042    -0.00252
  largest force 19.9 meV/Å
point 13
DAV:  14    -0.878028352477E+03   -0.84678E-07   -0.10637E-06  3216   0.138E-02
   1 F= -.87802835E+03 E0= -.87802835E+03  d E =-.918284E-98
  in kB      -1.87662    -1.90137    -1.86569    -6.11699    -0.35242     0.00497
  largest force 26.1 meV/Å
point 14
DAV:  14    -0.878028350357E+03   -0.10354E-06   -0.10619E-06  3096   0.134E-02
   1 F= -.87802835E+03 E0= -.87802835E+03  d E =-.183987E-95
  in kB      -1.86883    -1.88556    -1.84638    -6.10018    -0.34937     0.00079
  largest force 27.0 meV/Å
point 15
DAV:  14    -0.878028358946E+03   -0.11033E-06   -0.10893E-06  3144   0.149E-02
   1 F= -.87802836E+03 E0= -.87802836E+03  d E =-.980025E-94
  in kB      -1.85780    -1.86218    -1.85752    -6.10289    -0.35522    -0.00351
  largest force 20.6 meV/Å
point 16
DAV:  14    -0.878028345987E+03   -0.71013E-07   -0.80336E-07  3024   0.132E-02
   1 F= -.87802835E+03 E0= -.87802835E+03  d E =-.200470E-92
  in kB      -1.86006    -1.87974    -1.90968    -6.12299    -0.35825     0.00059
  largest force 24.9 meV/Å
point 17
DAV:  14    -0.878028359514E+03   -0.85063E-07   -0.89167E-07  2880   0.148E-02
   1 F= -.87802836E+03 E0= -.87802836E+03  d E =-.204312E-91
  in kB      -1.86510    -1.88662    -1.87699    -6.10607    -0.35723    -0.00658
  largest force 28.3 meV/Å
point 18
DAV:  14    -0.878028365255E+03   -0.93030E-07   -0.93219E-07  3024   0.133E-02
   1 F= -.87802837E+03 E0= -.87802837E+03  d E =-.407949E-90
  in kB      -1.87077    -1.88523    -1.87258    -6.09984    -0.35227    -0.00718
  largest force 25.1 meV/Å
point 19
DAV:  14    -0.878028308766E+03   -0.10635E-06   -0.13482E-06  3456   0.142E-02
   1 F= -.87802831E+03 E0= -.87802831E+03  d E =-.109522E-89
  in kB      -1.82713    -1.88736    -1.83192    -6.09768    -0.33379    -0.03298
  largest force 8.3 meV/Å
point 20
DAV:  14    -0.878028309637E+03   -0.38825E-07   -0.36465E-07  2904   0.946E-03
   1 F= -.87802831E+03 E0= -.87802831E+03  d E =-.280494E-89
  in kB      -1.83003    -1.88943    -1.83438    -6.09822    -0.33345    -0.03439
  largest force 5.2 meV/Å
```

The last point's cell, positions and forces are:

```
  volume of cell :      930.76
      direct lattice vectors                 reciprocal lattice vectors
     9.287027900  0.069653300  0.000298300     0.108146686 -0.062505826 -0.025332254
     4.690082100  8.114656600  0.000139000    -0.000928318  0.123770333  0.001031429
     2.858269700 -0.081933800 12.404491900    -0.000002590  0.000000116  0.080616556

 POSITION                                       TOTAL-FORCE (eV/Angst)
 -----------------------------------------------------------------------------------
      7.61370      6.98758     10.34817        -0.001016      0.001247      0.000425
     11.10882      1.62766     10.31640        -0.000778      0.000039     -0.000750
     14.04838      7.45334     10.30047        -0.000985     -0.000436     -0.000046
      9.65936      1.06885      4.30301         0.002411      0.000655      0.001129
     10.62741      3.74631      4.32928         0.000944      0.000671     -0.000576
      7.84694      3.21030      4.37335         0.001768      0.000603     -0.000257
      2.89871      0.97679      8.07374        -0.000773     -0.000482      0.000972
      6.60549      6.39659      8.12083        -0.001963      0.000028     -0.000572
      9.32301      0.50609      8.04961        -0.001775     -0.000439     -0.000263
      9.61269      4.35917      2.07984        -0.000233      0.000627      0.000932
     10.67217      1.65640      2.03860         0.001477     -0.000251     -0.000739
      7.80179      2.07893      2.10431         0.001333      0.000532      0.000422
      7.55237      1.59524     10.36433        -0.001495      0.000206      0.000643
      6.50289      4.27982     10.34711        -0.000812      0.000026     -0.000558
      4.73495      2.03137     10.36936        -0.001253      0.000091     -0.000470
      5.02799      3.75647      4.37183         0.001575      0.000345      0.001055
      5.96454      6.43083      4.20751         0.000747      0.000442     -0.000153
     12.49462      5.96872      4.30223         0.001272      0.001107     -0.000692
      7.49699      3.71187      8.06816        -0.001053     -0.000084      0.001094
      6.55613      1.00866      8.07403        -0.001158      0.000327     -0.000845
      4.69622      3.14923      8.07107        -0.001377     -0.000616     -0.000789
      4.96631      7.00040      1.97836         0.002325     -0.000439      0.001186
      6.02578      4.26640      2.09198         0.001173     -0.000789     -0.000989
     12.45723      4.72315      2.07218         0.002027      0.000806     -0.000541
     12.24239      4.37248     10.27791        -0.001351      0.000138      0.000181
     11.14054      7.00655     10.33775        -0.000830      0.000723     -0.001271
      9.40005      4.69359     10.28488        -0.001019     -0.001046     -0.000445
      9.66965      6.45961      4.30479         0.002127     -0.000397      0.000758
      5.93226      1.02033      4.37504         0.001203      0.000260     -0.000195
      3.16990      0.43327      4.23298         0.002005      0.000527     -0.000274
     12.14249      6.48546      8.09739        -0.000192     -0.000220      0.000947
     11.24374      3.70510      8.04306        -0.000814      0.000475     -0.001270
      9.33817      5.88284      8.04395        -0.001839     -0.000481     -0.001186
      4.99580      1.62155      2.08685         0.000957      0.000803      0.001368
     10.74734      7.03994      2.06038         0.001219     -0.000417     -0.001197
      7.86147      7.45214      1.96185         0.001551     -0.000611      0.000498
      3.19225      2.56227      5.73287         0.000651     -0.001140     -0.000125
      9.36192      2.67670      6.64235        -0.002222      0.001245      0.001009
      4.72049      5.30128      6.68173        -0.001313      0.001616      0.000583
      3.20330      2.53049      0.36139        -0.000385     -0.003646     -0.000711
      7.79957      5.39446      5.71424         0.001912     -0.001869      0.000373
      9.43380      8.02197      6.64499        -0.001176      0.002516      0.000304
      6.69186      0.96047      0.05004        -0.000117     -0.001148      0.000243
     12.53043      8.09781      5.73532         0.001806     -0.002668      0.000131
      6.27591      2.65232      3.27582         0.000987     -0.002060      0.001387
     10.89567      0.01333      9.16734        -0.002481      0.003066      0.000122
      9.37563      2.69660      3.15687         0.000730     -0.000616      0.000520
      7.79039     -0.01801      9.23918        -0.001823      0.002351      0.000334
     10.92924      5.37556      3.19762         0.000151     -0.000528     -0.000631
      6.24959      2.62843      9.20767        -0.002026     -0.000060      0.000136
      4.70989      5.30658      3.12797         0.002996     -0.000655      0.000766
     12.46884      2.65411      9.26879        -0.002028      0.000061     -0.000270
      6.28064      8.07054      3.13150         0.002367     -0.003973      0.000361
     10.90506      5.32476      9.13581        -0.002561      0.002133     -0.000540
      9.45268      8.06962      3.13588         0.004489     -0.002582     -0.000320
      7.83000      5.28193      9.24725        -0.002520      0.001658     -0.000648
      7.75574      6.96388     12.36319         0.000364      0.002249      0.000419
     10.86036      7.17575     12.34237        -0.002990     -0.000546     -0.000686
      7.75020      4.27987      0.22125        -0.000084     -0.001085     -0.000951
     13.99460      5.48426     11.90893        -0.000126      0.001711      0.000665
 -----------------------------------------------------------------------------------
    total drift:                                0.009215     -0.000421     -0.001518
```

Strain 6 reversed is ε₆ = −1.5%.

```
point 1
DAV:  13    -0.878001103494E+03    0.60531E-06   -0.75208E-06  4672   0.328E-02
   1 F= -.87800110E+03 E0= -.87800110E+03  d E =-.377083E-46
  in kB      -1.95002    -1.79913    -1.78535    12.41748    -0.02485    -0.01301
  largest force 359.0 meV/Å
point 2
DAV:  12    -0.878028389943E+03   -0.51443E-06   -0.75354E-06  4760   0.417E-02
   1 F= -.87802839E+03 E0= -.87802839E+03  d E =-.978318E-18
  in kB      -2.13719    -2.02163    -2.03784     6.06793     0.35333     0.02178
  largest force 14.5 meV/Å
point 3
DAV:  11    -0.878027615478E+03   -0.14236E-05   -0.20421E-05  5576   0.365E-02
   1 F= -.87802762E+03 E0= -.87802762E+03  d E =-.194123E-23
  in kB      -2.04593    -1.95080    -1.90057     6.01965     0.38725    -0.14040
  largest force 56.8 meV/Å
point 4
DAV:  12    -0.878028510475E+03   -0.82707E-06   -0.79132E-06  4736   0.304E-02
   1 F= -.87802851E+03 E0= -.87802851E+03  d E =-.315187E-11
  in kB      -2.18664    -2.15493    -2.03750     6.10041     0.34561     0.00955
  largest force 16.1 meV/Å
point 5
DAV:  14    -0.878028538557E+03   -0.53064E-07   -0.19866E-06  3392   0.148E-02
   1 F= -.87802854E+03 E0= -.87802854E+03  d E =-.217458-114
  in kB      -2.13945    -2.10175    -2.04192     6.09344     0.33665    -0.00647
  largest force 12.0 meV/Å
point 6
DAV:  14    -0.878028517764E+03   -0.17331E-06   -0.20884E-06  3480   0.195E-02
   1 F= -.87802852E+03 E0= -.87802852E+03  d E =-.304456-105
  in kB      -2.11262    -2.01890    -2.02717     6.12964     0.41210    -0.01314
  largest force 17.3 meV/Å
point 7
DAV:  14    -0.878028559725E+03   -0.13278E-06   -0.14449E-06  3528   0.227E-02
   1 F= -.87802856E+03 E0= -.87802856E+03  d E =-.274333E-99
  in kB      -2.16216    -2.07165    -2.02254     6.11627     0.33933    -0.00447
  largest force 11.1 meV/Å
point 8
DAV:  14    -0.878028581356E+03   -0.13585E-06   -0.15084E-06  3360   0.184E-02
   1 F= -.87802858E+03 E0= -.87802858E+03  d E =-.276939E-97
  in kB      -2.14728    -2.09514    -2.01914     6.11872     0.37887     0.00694
  largest force 12.0 meV/Å
point 9
DAV:  14    -0.878028545760E+03   -0.22983E-06   -0.23585E-06  3408   0.155E-02
   1 F= -.87802855E+03 E0= -.87802855E+03  d E =-.164765E-96
  in kB      -2.14718    -2.05003    -2.00789     6.09793     0.36395     0.04077
  largest force 14.4 meV/Å
point 10
DAV:  14    -0.878028533503E+03   -0.12563E-06   -0.17903E-06  3480   0.175E-02
   1 F= -.87802853E+03 E0= -.87802853E+03  d E =-.217048E-95
  in kB      -2.12263    -2.06302    -2.00483     6.10481     0.36476    -0.01492
  largest force 11.6 meV/Å
point 11
DAV:  14    -0.878028580879E+03   -0.75826E-06   -0.74329E-06  3928   0.163E-02
   1 F= -.87802858E+03 E0= -.87802858E+03  d E =-.118573E-94
  in kB      -2.16612    -2.08392    -2.02417     6.11493     0.36652     0.01391
  largest force 9.1 meV/Å
point 12
DAV:  14    -0.878028579438E+03   -0.96639E-07   -0.11170E-06  3216   0.165E-02
   1 F= -.87802858E+03 E0= -.87802858E+03  d E =-.233258E-94
  in kB      -2.13409    -2.06293    -2.01523     6.10802     0.37161     0.00561
  largest force 17.0 meV/Å
point 13
DAV:  14    -0.878028576163E+03   -0.26150E-07   -0.75135E-07  3144   0.125E-02
   1 F= -.87802858E+03 E0= -.87802858E+03  d E =-.235867E-93
  in kB      -2.14564    -2.09423    -2.02847     6.11374     0.35756     0.00047
  largest force 14.9 meV/Å
point 14
DAV:  14    -0.878028591338E+03   -0.10672E-06   -0.11069E-06  3048   0.135E-02
   1 F= -.87802859E+03 E0= -.87802859E+03  d E =-.213177E-93
  in kB      -2.15723    -2.06506    -2.01420     6.11487     0.37217     0.01673
  largest force 19.5 meV/Å
point 15
DAV:  14    -0.878028583534E+03   -0.12031E-06   -0.12560E-06  3072   0.144E-02
   1 F= -.87802858E+03 E0= -.87802858E+03  d E =-.275362E-93
  in kB      -2.15560    -2.07948    -2.06745     6.10601     0.37092     0.01908
  largest force 26.7 meV/Å
point 16
DAV:  14    -0.878028577525E+03   -0.98276E-07   -0.98653E-07  3096   0.130E-02
   1 F= -.87802858E+03 E0= -.87802858E+03  d E =-.438783E-93
  in kB      -2.14133    -2.09482    -2.06370     6.10936     0.35853     0.00353
  largest force 16.2 meV/Å
point 17
DAV:  18    -0.878028621571E+03    0.27335E-05   -0.35975E-06  4032   0.308E-02
   1 F= -.87802862E+03 E0= -.87802862E+03  d E =-.122803E-42
  in kB      -3.30778    -3.21609    -3.17863     6.12630     0.37002     0.01043
  largest force 18.5 meV/Å
point 18
DAV:  14    -0.878028476803E+03   -0.96596E-07   -0.12679E-06  3504   0.182E-02
   1 F= -.87802848E+03 E0= -.87802848E+03  d E =-.146056E-30
  in kB      -2.11178    -2.00262    -2.15658     6.11977     0.37185    -0.00816
  largest force 25.5 meV/Å
point 19
DAV:  14    -0.878028502360E+03   -0.17146E-06   -0.21116E-06  3456   0.209E-02
   1 F= -.87802850E+03 E0= -.87802850E+03  d E =-.112767E-22
  in kB      -2.17545    -2.06320    -2.16617     6.10022     0.32382     0.03722
  largest force 19.4 meV/Å
point 20
DAV:  14    -0.878028580476E+03   -0.19059E-06   -0.17913E-06  3432   0.193E-02
   1 F= -.87802858E+03 E0= -.87802858E+03  d E =-.726411E-16
  in kB      -2.16837    -2.08802    -2.02812     6.11553     0.36694     0.01179
  largest force 14.8 meV/Å
point 21
DAV:  14    -0.878028581650E+03   -0.35136E-07   -0.35530E-07  3144   0.883E-03
   1 F= -.87802858E+03 E0= -.87802858E+03  d E =-.954366E-11
  in kB      -2.16611    -2.08437    -2.02562     6.11585     0.36659     0.01273
  largest force 6.9 meV/Å
```

The last point's cell, positions and forces are:

```
  volume of cell :      930.76
      direct lattice vectors                 reciprocal lattice vectors
     9.287027900 -0.069652100  0.000298300     0.107221213 -0.060890567 -0.025332253
     4.568883100  8.045214400  0.000139000     0.000928236  0.123770332  0.001031429
     2.859820300 -0.124819400 12.404491900    -0.000002589  0.000000077  0.080616556

 POSITION                                       TOTAL-FORCE (eV/Angst)
 -----------------------------------------------------------------------------------
      7.50895      6.89769     10.34863        -0.000840      0.001242     -0.000022
     11.08574      1.46252     10.31908        -0.001123      0.001397     -0.001730
     13.91764      7.24802     10.29632        -0.000326      0.000777     -0.000193
      9.64966      0.90720      4.30377         0.000181     -0.000721      0.001402
     10.57957      3.58710      4.32753         0.000226     -0.000597      0.001480
      7.81959      3.08193      4.37131        -0.000081     -0.001611      0.000243
      2.88057      0.95424      8.07416        -0.003530      0.001665     -0.002027
      6.51008      6.30263      8.12284        -0.000371     -0.000113     -0.000927
      9.32718      0.38042      8.04877        -0.001139     -0.000504     -0.000802
      9.55823      4.19548      2.07427         0.002607     -0.001544      0.000618
      1.37341      1.56706      2.04243         0.003270      0.000556      0.001693
      7.76279      1.95521      2.10378         0.002165     -0.001181      0.000182
      7.52946      1.50289     10.36253        -0.000653      0.001174     -0.000445
      6.44441      4.18343     10.35219        -0.001236      0.000617     -0.001353
      4.68754      1.97268     10.36983        -0.000886      0.000545     -0.000902
      4.97857      3.66176      4.37402         0.001591     -0.000190     -0.000005
      5.87778      6.33940      4.21008         0.000903     -0.002235      0.000010
     12.42898      5.77047      4.30049         0.001918     -0.001860      0.001000
      7.44121      3.62028      8.06993        -0.001130      0.001709     -0.000550
      6.54001      0.91375      8.07485        -0.000959      0.000390     -0.000802
      4.66277      3.09234      8.07069        -0.000449      0.001249     -0.001795
      4.87082      6.90751      1.97932         0.001222     -0.000376      0.000850
      5.97110      4.17564      2.09601         0.001125     -0.000849     -0.000355
     12.38092      4.52931      2.07067         0.000189     -0.000887      0.000543
     12.18059      4.21173     10.27289         0.000371      0.000650     -0.001055
     11.03687      6.84045     10.33972         0.001230      0.000135      0.000435
      9.31481      4.56478     10.28552        -0.000061      0.001217      0.000084
      9.57874      6.29481      4.30326         0.001491     -0.000172      0.002160
      5.92477      0.92602      4.37373         0.000174      0.000129      0.000211
      3.18392      0.37367      4.23341         0.000307     -0.001967      0.001424
     12.04472      6.32405      8.09596        -0.002518      0.001782     -0.000497
     11.18978      3.54259      8.04150        -0.001185      0.001224     -0.000968
      9.26440      5.75748      8.04338        -0.000740      0.001349      0.000308
      4.97949      1.52564      2.08347         0.001531     -0.002487     -0.000324
     10.65201      6.88100      2.06188         0.001727     -0.000547      0.001697
      7.74058      7.32462      1.96197         0.000181     -0.001561      0.001439
      3.11547      2.49648      5.73274        -0.000148      0.001056     -0.000707
      9.28586      2.55705      6.64344         0.000733     -0.000721      0.000149
      4.60393      5.25028      6.68262         0.000087      0.001419     -0.001899
      3.20121      2.48655      0.35654        -0.000949     -0.000627     -0.000638
      7.68781      5.25445      5.71579        -0.000732     -0.000737      0.001153
      9.27327      7.90442      6.64251        -0.001061      0.000100      0.000685
      6.68058      0.83342      0.05675        -0.001457      0.001914     -0.001653
     12.37697      7.89069      5.73637        -0.003808      0.001030     -0.000282
      6.24143      2.56141      3.27639         0.000985     -0.002079     -0.000160
     10.89162     -0.15345      9.16817        -0.000049      0.001627     -0.004705
      9.34432      2.53137      3.15468         0.003945     -0.001135      0.003332
      7.78931     -0.10757      9.23906         0.000186      0.000562     -0.002477
     10.85755      5.21847      3.19524         0.002542     -0.001820      0.004917
      6.20963      2.53097      9.20795        -0.002826      0.003248     -0.003625
      4.64033      5.20912      3.13054         0.000366      0.000110     -0.000266
     12.42971      2.49519      9.26801        -0.003462      0.001456     -0.005778
      6.16560      7.98304      3.13435        -0.000382     -0.001655      0.005267
     10.82482      5.15797      9.13474         0.000447      0.001134     -0.001075
      9.33789      7.90097      3.13397        -0.000301     -0.000679      0.004193
      7.75275      5.19510      9.24863         0.000779      0.000058     -0.000460
      7.65337      6.85558     12.36441        -0.003234     -0.001693      0.001637
     10.75103      7.00959     12.34292         0.003958     -0.001896      0.001795
      7.69206      4.15484      0.21891        -0.001149      0.000146     -0.000106
     13.94624      5.26428     11.90770         0.000350      0.000777     -0.000325
 -----------------------------------------------------------------------------------
    total drift:                               -0.002740      0.000499      0.000982
```

### From the stresses to their changes

With a finite basis, VASP's normal stresses carry an offset, which its energies don't, and which falls as one over the volume. It can be read from any strain that changes the volume, provided that both its cells settled and stayed in the same state. Between the two signs, Simpson's rule gives the work per volume as (σ₊ + 4σ₀ + σ₋)·ε/3, and the excess of that over the rise in energy per volume, divided by the change in relative volume, is the offset.

| strain | work (MPa) | rise in energy (MPa) | change in relative volume | offset (GPa) |
| --- | --- | --- | --- | --- |
| 1 | 3.87 | -0.10 | 0.020 | 0.199 |
| 2 | 3.84 | -0.19 | 0.020 | 0.201 |
| 3 | 3.66 | -0.15 | 0.020 | 0.190 |

Their median, 0.199 GPa, times the unstrained volume over the cell's own, is taken off every normal stress from here on. The values span 0.011 GPa. That leaves the unstrained cell with a stress of -0.001 -0.001 -0.002 0.000 0.000 0.001 GPa.

Strain 1. Less the offset, the relaxed stress is 1.661 0.810 0.314 -0.008 -0.023 -0.010 GPa, and the opposite strain's -1.686 -0.849 -0.325 0.010 0.024 0.011. Half their difference is 1.674 0.829 0.319 -0.009 -0.023 -0.011 GPa. From the first points, with the atoms clamped, it is 2.453 0.759 0.727 -0.003 -0.005 -0.007 GPa. The atoms relaxed away from where the strain put them. Taking half the difference between the two signs, the root mean square and the largest shift of each element are, in mÅ: O 10.5 and 16.2; K 16.9 and 19.5; Sb 7.2 and 11.0; Au 4.5 and 5.5; Tl 20.8 and 21.8.

Strain 2. Less the offset, the relaxed stress is 0.793 1.642 0.264 0.001 0.039 -0.006 GPa, and the opposite strain's -0.850 -1.679 -0.284 0.004 -0.040 0.010. Half their difference is 0.822 1.660 0.274 -0.002 0.040 -0.008 GPa. From the first points, with the atoms clamped, it is 0.757 2.457 0.684 0.002 -0.002 -0.006 GPa. The atoms relaxed away from where the strain put them. Taking half the difference between the two signs, the root mean square and the largest shift of each element are, in mÅ: O 10.6 and 19.4; K 18.0 and 21.8; Sb 6.4 and 8.6; Au 6.2 and 7.0; Tl 21.0 and 24.8.

Strain 3. Less the offset, the relaxed stress is 0.297 0.254 1.151 0.016 0.010 -0.002 GPa, and the opposite strain's -0.357 -0.305 -1.237 -0.010 -0.011 0.007. Half their difference is 0.327 0.279 1.194 0.013 0.010 -0.005 GPa. From the first points, with the atoms clamped, it is 0.730 0.691 2.559 0.014 -0.011 0.002 GPa. The atoms relaxed away from where the strain put them. Taking half the difference between the two signs, the root mean square and the largest shift of each element are, in mÅ: O 15.2 and 27.3; K 7.8 and 16.0; Sb 9.3 and 19.8; Au 10.0 and 10.9; Tl 18.8 and 21.0.

Strain 4. Less the offset, the relaxed stress is -0.021 -0.004 0.010 0.275 -0.004 0.036 GPa, and the opposite strain's 0.000 -0.010 -0.038 -0.283 0.012 -0.041. Half their difference is -0.011 0.003 0.024 0.279 -0.008 0.039 GPa. From the first points, with the atoms clamped, it is -0.004 0.004 0.022 1.172 -0.003 -0.002 GPa. The atoms relaxed away from where the strain put them. Taking half the difference between the two signs, the root mean square and the largest shift of each element are, in mÅ: O 18.4 and 31.8; K 12.4 and 20.5; Sb 11.5 and 12.9; Au 7.0 and 9.7; Tl 17.8 and 23.1.

Strain 5. Less the offset, the relaxed stress is -0.043 0.049 -0.002 -0.007 0.327 0.001 GPa, and the opposite strain's 0.029 -0.071 -0.037 0.009 -0.328 -0.002. Half their difference is -0.036 0.060 0.017 -0.008 0.328 0.001 GPa. From the first points, with the atoms clamped, it is -0.075 -0.070 -0.095 -0.003 1.219 -0.001 GPa. The atoms relaxed away from where the strain put them. Taking half the difference between the two signs, the root mean square and the largest shift of each element are, in mÅ: O 16.8 and 26.1; K 16.1 and 34.4; Sb 8.6 and 10.4; Au 6.4 and 7.0; Tl 25.6 and 27.8.

Strain 6. Less the offset, the relaxed stress is -0.016 -0.010 -0.015 0.033 0.003 0.610 GPa, and the opposite strain's 0.018 0.010 0.004 -0.037 -0.001 -0.612. Half their difference is -0.017 -0.010 -0.010 0.035 0.002 0.611 GPa. From the first points, with the atoms clamped, it is 0.011 0.013 0.023 -0.003 -0.001 1.243 GPa. The atoms relaxed away from where the strain put them. Taking half the difference between the two signs, the root mean square and the largest shift of each element are, in mÅ: O 8.6 and 12.6; K 20.0 and 23.5; Sb 10.2 and 15.0; Au 3.2 and 3.7; Tl 12.6 and 17.0.

### Checks

The energies give a second estimate of each strain's stiffness, ε·Cε/|ε|², which owes nothing to the stresses. It can be much noisier, since the number of plane waves changes in steps with the cell, and so is only a check against gross errors. The sag is the work done on a cell, by the trapezoid rule, less its rise in energy, as a mean over the two signs. It is near zero if the response is linear, and large if the atoms or electrons fell into another state.

| strain | stiffness from the stresses (GPa) | from the energies (GPa) | mean sag (meV/atom) | largest shift of an atom (mÅ) | largest stress that the fit misses (GPa) |
| --- | --- | --- | --- | --- | --- |
| 1 | 167.4 | 167.4 | 0.000 | 23.0 | 0.004 |
| 2 | 166.0 | 166.8 | -0.004 | 25.0 | 0.004 |
| 3 | 119.4 | 119.6 | -0.001 | 27.7 | 0.004 |
| 4 | 18.6 | 18.4 | 0.002 | 35.2 | 0.002 |
| 5 | 21.8 | 21.9 | -0.001 | 34.8 | 0.001 |
| 6 | 40.7 | 41.4 | -0.008 | 24.6 | 0.002 |

To test the k-mesh, strain 1's relaxed cells were calculated again on a 3×3×2 mesh, without relaxing further. Less the offset, the stress came out, in GPa, as:

```
strain 1          1.6656 0.8131 0.3150 -0.0077 -0.0228 -0.0104
strain 1 reversed -1.6805 -0.8447 -0.3229 0.0097 0.0241 0.0109
```

Divided by the strain's smallest component, 1%, the change in half their difference moves a constant by at most 0.08 GPa.

To test the strain's size, strain 6 was repeated at half of it.

For ε₆ = 0.75%, the points were:

```
point 1
DAV:  13    -0.878041908105E+03    0.11950E-05   -0.11463E-05  5112   0.444E-02
   1 F= -.87804191E+03 E0= -.87804191E+03  d E =-.302905E-57
  in kB      -1.99202    -1.96079    -2.02062    -6.22178     0.01220     0.00857
  largest force 181.2 meV/Å
point 2
DAV:  11    -0.878048755194E+03   -0.11968E-05   -0.61042E-06  4432   0.324E-02
   1 F= -.87804876E+03 E0= -.87804876E+03  d E =-.108922E-31
  in kB      -1.88809    -1.90182    -1.92932    -3.03015    -0.18546    -0.01847
  largest force 7.5 meV/Å
point 3
DAV:  10    -0.878048645759E+03    0.36524E-06   -0.34913E-06  4096   0.406E-02
   1 F= -.87804865E+03 E0= -.87804865E+03  d E =-.148277E-20
  in kB      -1.87809    -1.91404    -1.89633    -2.86767    -0.15381    -0.04057
  largest force 8.8 meV/Å
point 4
DAV:   8    -0.878048761929E+03    0.21962E-05   -0.14549E-05  5536   0.384E-02
   1 F= -.87804876E+03 E0= -.87804876E+03  d E =-.409579E-42
  in kB      -1.89021    -1.91478    -1.90734    -2.97916    -0.17814    -0.02061
  largest force 4.0 meV/Å
point 5
DAV:  14    -0.878048745279E+03   -0.12902E-06   -0.16447E-06  3432   0.204E-02
   1 F= -.87804875E+03 E0= -.87804875E+03  d E =-.260386E-29
  in kB      -1.88625    -1.92520    -1.91699    -3.07562    -0.12493    -0.01543
  largest force 17.1 meV/Å
point 6
DAV:  14    -0.878048768042E+03   -0.11541E-06   -0.12102E-06  3264   0.164E-02
   1 F= -.87804877E+03 E0= -.87804877E+03  d E =-.172014E-20
  in kB      -1.88474    -1.91425    -1.91010    -3.05918    -0.15556    -0.02572
  largest force 21.7 meV/Å
point 7
DAV:  14    -0.878048734978E+03   -0.20125E-06   -0.23388E-06  3264   0.240E-02
   1 F= -.87804873E+03 E0= -.87804873E+03  d E =-.476702E-14
  in kB      -1.89978    -1.89523    -1.90125    -2.99483    -0.17184     0.00566
  largest force 28.0 meV/Å
point 8
DAV:  14    -0.878048728864E+03   -0.17283E-06   -0.21750E-06  3384   0.148E-02
   1 F= -.87804873E+03 E0= -.87804873E+03  d E =-.988899-124
  in kB      -1.87536    -1.93367    -1.91692    -3.02351    -0.16418    -0.02205
  largest force 11.1 meV/Å
point 9
DAV:  14    -0.878048743338E+03   -0.49368E-06   -0.66268E-06  3744   0.186E-02
   1 F= -.87804874E+03 E0= -.87804874E+03  d E =-.640390-113
  in kB      -1.89125    -1.90083    -1.91775    -3.09709    -0.11823    -0.00888
  largest force 14.1 meV/Å
point 10
DAV:  14    -0.878048763964E+03   -0.11597E-06   -0.11338E-06  3216   0.175E-02
   1 F= -.87804876E+03 E0= -.87804876E+03  d E =-.167690-104
  in kB      -1.89005    -1.93747    -1.92516    -3.02362    -0.16222    -0.02161
  largest force 11.6 meV/Å
point 11
DAV:  14    -0.878048753552E+03   -0.98837E-07   -0.11196E-06  3240   0.163E-02
   1 F= -.87804875E+03 E0= -.87804875E+03  d E =-.243220E-99
  in kB      -1.87945    -1.94077    -1.93060    -3.03191    -0.15862    -0.01707
  largest force 27.6 meV/Å
point 12
DAV:  14    -0.878048763863E+03   -0.96057E-07   -0.97064E-07  3120   0.135E-02
   1 F= -.87804876E+03 E0= -.87804876E+03  d E =-.352690E-97
  in kB      -1.87431    -1.89949    -1.89964    -3.06899    -0.14179    -0.02285
  largest force 22.7 meV/Å
point 13
DAV:  14    -0.878048760688E+03   -0.74018E-07   -0.81232E-07  3168   0.132E-02
   1 F= -.87804876E+03 E0= -.87804876E+03  d E =-.496810E-95
  in kB      -1.88922    -1.92416    -1.93771    -3.03983    -0.15739    -0.01731
  largest force 19.9 meV/Å
point 14
DAV:  14    -0.878048773078E+03   -0.85420E-07   -0.86760E-07  3024   0.146E-02
   1 F= -.87804877E+03 E0= -.87804877E+03  d E =-.237754E-94
  in kB      -1.89083    -1.93544    -1.90982    -3.03806    -0.16352    -0.00872
  largest force 27.1 meV/Å
point 15
DAV:  14    -0.878048773026E+03   -0.90899E-07   -0.89955E-07  2976   0.120E-02
   1 F= -.87804877E+03 E0= -.87804877E+03  d E =-.507665E-93
  in kB      -1.89365    -1.91450    -1.91761    -3.05375    -0.15603    -0.01798
  largest force 20.4 meV/Å
point 16
DAV:  14    -0.878048773882E+03   -0.88825E-07   -0.88732E-07  3000   0.130E-02
   1 F= -.87804877E+03 E0= -.87804877E+03  d E =-.254450E-92
  in kB      -1.88833    -1.90477    -1.92498    -3.05496    -0.15157    -0.01047
  largest force 11.1 meV/Å
point 17
DAV:  14    -0.878048774526E+03   -0.92739E-07   -0.93365E-07  2976   0.126E-02
   1 F= -.87804877E+03 E0= -.87804877E+03  d E =-.154251E-91
  in kB      -1.87604    -1.91064    -1.91563    -3.04047    -0.16834    -0.01041
  largest force 12.2 meV/Å
point 18
DAV:  14    -0.878048780798E+03   -0.80829E-07   -0.86126E-07  2880   0.155E-02
   1 F= -.87804878E+03 E0= -.87804878E+03  d E =-.601057E-91
  in kB      -1.88456    -1.93006    -1.91713    -3.04666    -0.16720    -0.00882
  largest force 30.9 meV/Å
point 19
DAV:  14    -0.878048762970E+03   -0.12109E-06   -0.12482E-06  2928   0.137E-02
   1 F= -.87804876E+03 E0= -.87804876E+03  d E =-.556927E-91
  in kB      -1.89238    -1.92048    -1.91187    -2.97885    -0.17803    -0.02143
  largest force 23.4 meV/Å
point 20
DAV:  14    -0.878048763588E+03   -0.20373E-07   -0.19643E-07  2808   0.716E-03
   1 F= -.87804876E+03 E0= -.87804876E+03  d E =-.111791E-90
  in kB      -1.89082    -1.91902    -1.91077    -2.97803    -0.17851    -0.02137
  largest force 9.6 meV/Å
```

For ε₆ = −0.75%, the points were:

```
point 1
DAV:  12    -0.878041848939E+03   -0.16792E-05   -0.22320E-05  5656   0.456E-02
   1 F= -.87804185E+03 E0= -.87804185E+03  d E =-.907849E-72
  in kB      -2.09752    -2.06075    -2.00579     6.20636    -0.01343    -0.00435
  largest force 179.3 meV/Å
point 2
DAV:  10    -0.878048682420E+03   -0.82582E-08   -0.17297E-05  5536   0.479E-02
   1 F= -.87804868E+03 E0= -.87804868E+03  d E =-.168579E-33
  in kB      -1.99944    -1.94466    -1.96131     3.02542     0.17705     0.00343
  largest force 8.5 meV/Å
point 3
DAV:   9    -0.878048697671E+03   -0.64700E-06   -0.91860E-06  4408   0.339E-02
   1 F= -.87804870E+03 E0= -.87804870E+03  d E =-.747703E-39
  in kB      -2.02182    -2.01033    -1.98888     3.09130     0.20150    -0.00564
  largest force 17.4 meV/Å
point 4
DAV:   8    -0.878048646632E+03    0.15050E-05   -0.27447E-05  6136   0.476E-02
   1 F= -.87804865E+03 E0= -.87804865E+03  d E =-.222446E-25
  in kB      -2.02235    -1.99070    -1.96769     3.11024     0.13994     0.01128
  largest force 17.4 meV/Å
point 5
DAV:  14    -0.878048663907E+03   -0.17710E-07   -0.99251E-07  3504   0.174E-02
   1 F= -.87804866E+03 E0= -.87804866E+03  d E =-.213222E-18
  in kB      -2.01733    -1.98120    -1.97943     3.04430     0.19940     0.01241
  largest force 10.5 meV/Å
point 6
DAV:  14    -0.878048726127E+03   -0.67419E-07   -0.10879E-06  3384   0.146E-02
   1 F= -.87804873E+03 E0= -.87804873E+03  d E =-.169041E-14
  in kB      -2.03244    -1.99747    -1.98614     3.02681     0.17999     0.00257
  largest force 18.1 meV/Å
point 7
DAV:  14    -0.878048707850E+03   -0.49789E-07   -0.72343E-07  3216   0.137E-02
   1 F= -.87804871E+03 E0= -.87804871E+03  d E =-.236250E-12
  in kB      -2.04073    -1.99960    -1.97248     3.05634     0.17973     0.00377
  largest force 19.0 meV/Å
point 8
DAV:  14    -0.878048703787E+03   -0.42318E-06   -0.43119E-06  3584   0.113E-02
   1 F= -.87804870E+03 E0= -.87804870E+03  d E =-.906718E-11
  in kB      -2.01951    -2.00432    -1.98318     3.04433     0.17437    -0.01691
  largest force 5.8 meV/Å
point 9
DAV:  14    -0.878048710853E+03   -0.21096E-06   -0.26011E-06  3288   0.243E-02
   1 F= -.87804871E+03 E0= -.87804871E+03  d E =-.226968-122
  in kB      -2.04743    -1.98915    -2.00202     3.03384     0.18413     0.01555
  largest force 18.6 meV/Å
point 10
DAV:  14    -0.878048706705E+03   -0.13304E-06   -0.15850E-06  3264   0.189E-02
   1 F= -.87804871E+03 E0= -.87804871E+03  d E =-.390177-118
  in kB      -2.04069    -2.01487    -1.98360     3.06111     0.17594    -0.01984
  largest force 19.6 meV/Å
point 11
DAV:  14    -0.878048714127E+03    0.17862E-07   -0.82290E-07  3264   0.204E-02
   1 F= -.87804871E+03 E0= -.87804871E+03  d E =-.443226-115
  in kB      -2.03279    -2.00081    -1.99038     3.04054     0.18180     0.00252
  largest force 10.3 meV/Å
point 12
DAV:  14    -0.878048694129E+03   -0.76514E-07   -0.10545E-06  3288   0.149E-02
   1 F= -.87804869E+03 E0= -.87804869E+03  d E =-.121159-111
  in kB      -2.04566    -2.01864    -2.00385     3.04232     0.17333     0.00198
  largest force 28.9 meV/Å
point 13
DAV:  14    -0.878048730296E+03   -0.18757E-07   -0.77211E-07  3120   0.134E-02
   1 F= -.87804873E+03 E0= -.87804873E+03  d E =-.466584-109
  in kB      -2.03765    -2.01395    -1.99046     3.05096     0.17676    -0.00140
  largest force 14.2 meV/Å
point 14
DAV:  14    -0.878048718154E+03   -0.10422E-06   -0.10879E-06  3024   0.151E-02
   1 F= -.87804872E+03 E0= -.87804872E+03  d E =-.136412-106
  in kB      -2.03711    -2.00383    -1.99369     3.05270     0.17831     0.00260
  largest force 27.5 meV/Å
point 15
DAV:  14    -0.878048722279E+03   -0.80523E-07   -0.84231E-07  2904   0.127E-02
   1 F= -.87804872E+03 E0= -.87804872E+03  d E =-.176080-104
  in kB      -2.04373    -2.00905    -2.01632     3.03920     0.16903    -0.00116
  largest force 15.7 meV/Å
point 16
DAV:  14    -0.878048729626E+03   -0.85325E-07   -0.86564E-07  2952   0.138E-02
   1 F= -.87804873E+03 E0= -.87804873E+03  d E =-.186023-102
  in kB      -2.02350    -2.01576    -1.97875     3.04929     0.18010    -0.00493
  largest force 14.4 meV/Å
point 17
DAV:  14    -0.878048726770E+03   -0.96676E-07   -0.99023E-07  2904   0.133E-02
   1 F= -.87804873E+03 E0= -.87804873E+03  d E =-.692142-101
  in kB      -2.03726    -2.02068    -1.95818     3.05641     0.17390    -0.00033
  largest force 12.7 meV/Å
point 18
DAV:  14    -0.878048702234E+03   -0.97440E-07   -0.96466E-07  3072   0.174E-02
   1 F= -.87804870E+03 E0= -.87804870E+03  d E =-.168670E-99
  in kB      -2.05830    -2.03453    -1.95368     3.05097     0.17686     0.01339
  largest force 17.9 meV/Å
point 19
DAV:  14    -0.878048703595E+03   -0.10447E-06   -0.11498E-06  3264   0.235E-02
   1 F= -.87804870E+03 E0= -.87804870E+03  d E =-.863033E-99
  in kB      -2.02379    -2.00728    -1.98830     3.04482     0.17428    -0.01758
  largest force 21.0 meV/Å
point 20
DAV:  14    -0.878048704419E+03   -0.18394E-07   -0.24957E-07  2856   0.698E-03
   1 F= -.87804870E+03 E0= -.87804870E+03  d E =-.831680E-98
  in kB      -2.02624    -2.01002    -1.98998     3.04443     0.17428    -0.01736
  largest force 10.8 meV/Å
```

Less the offset, the relaxed stress is -0.009 -0.007 -0.007 0.018 0.002 0.298 GPa, and the opposite strain's 0.004 0.002 0.000 -0.017 0.002 -0.304. Half their difference is -0.007 -0.005 -0.004 0.018 0.000 0.301 GPa. Doubled, that is -0.014 -0.009 -0.008 0.035 0.000 0.602 GPa, against the whole strain's -0.017 -0.010 -0.010 0.035 0.002 0.611. The difference has a part of 0.0018 GPa that is common to the three normal stresses, and at most 0.0085 GPa besides. The first is read as noise in the pressure, which any strain would have, and over a normal strain of 1% it is 0.18 GPa in a constant. The second holds noise as well as any curvature, and over the whole strain's smallest component, 1.5%, it is 0.56 GPa.

### The tensor

A least-squares fit of a tensor with the crystal's symmetry to all these stresses has 15 to spare. It leaves at most 0.39 GPa unexplained in a constant, and a standard deviation of 0.25 GPa. With the atoms relaxed it is, in GPa:

```
   167.4     82.5     32.3     -0.8     -2.4     -1.1
    82.5    166.0     27.6      0.1      4.0     -0.7
    32.3     27.6    119.4      1.5      1.1     -0.6
    -0.8      0.1      1.5     18.6     -0.5      2.5
    -2.4      4.0      1.1     -0.5     21.8      0.1
    -1.1     -0.7     -0.6      2.5      0.1     40.7
```

With the atoms clamped it is:

```
   245.3     75.8     72.8     -0.3     -3.6      0.3
    75.8    245.7     68.7      0.2     -3.3      0.4
    72.8     68.7    255.9      1.5     -4.7      1.1
    -0.3      0.2      1.5     78.1     -0.2     -0.2
    -3.6     -3.3     -4.7     -0.2     81.2     -0.1
     0.3      0.4      1.1     -0.2     -0.1     82.8
```

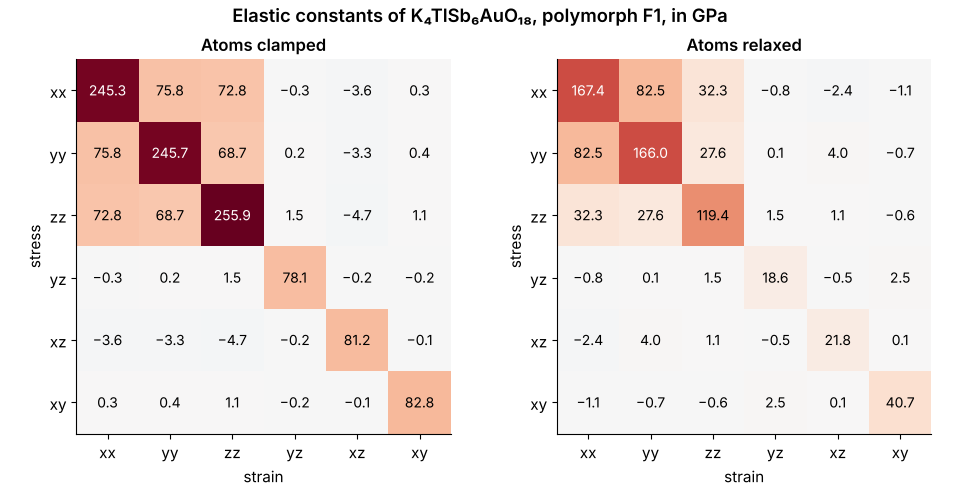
The elastic constants of polymorph F1 in GPa, with the atoms carried along by the strain (left) and after they relax (right). The atoms' own relaxation lowers the six diagonal constants by 32 to 76%.

The error bar of a constant is taken as the root of the summed squares of the fit's scatter, the change with the mesh and the change with the size of the strain, which is √(0.25² + 0.08² + 0.56²) = 0.62 GPa. A constant with an index of 1, 2 or 3 also has the noise in the pressure, which makes √(0.62² + 0.18²) = 0.65 GPa. It covers those alone, as far as the runs here test them. It leaves out the cutoff, the Fourier grids, the limit on forces, the stress left in the unstrained cell, the functional's error and the effect of temperature.

A crystal is mechanically stable if every strain costs energy, which needs all six eigenvalues to be positive in Kelvin's form, where each shear's row and column is multiplied by √2. They are 36.3, 42.9, 81.9, 84.9, 107.2 and 261.9 GPa. It is mechanically stable, since the tensor's least eigenvalue is 36.3 GPa, for a strain in the proportions ε₄ = 1, ε₅ = 0.19, ε₆ = −0.11. This tests uniform strains only. The atoms relax within each strained cell's own size and symmetry, so an unstable vibration need not show.

In 8 of the 15 cells the relaxation stopped above the limit on forces, at up to 15 meV/Å.

### A polycrystal's moduli

The compliance is the tensor's inverse. In 1/TPa it is:

```
    8.17    -3.88    -1.33     0.49     1.68     0.10
   -3.88     8.13    -0.81    -0.19    -1.87     0.04
   -1.33    -0.81     8.94    -0.81    -0.47     0.13
    0.49    -0.19    -0.81    54.36     1.45    -3.29
    1.68    -1.87    -0.47     1.45    46.38    -0.22
    0.10     0.04     0.13    -3.29    -0.22    24.77
```

Voigt's bound gives every grain the same strain. With A = C₁₁ + C₂₂ + C₃₃ = 452.8, B = C₁₂ + C₁₃ + C₂₃ = 142.5 and D = C₄₄ + C₅₅ + C₆₆ = 81.1 GPa, the bulk modulus is (A + 2B)/9 = 82.0 GPa and the shear modulus (A − B + 3D)/15 = 36.9 GPa. Reuss's bound gives every grain the same stress. The same sums of the compliance are A′ = 25.25, B′ = -6.03 and D′ = 125.50 per TPa, so the bulk modulus is 1/(A′ + 2B′) = 75.8 GPa and the shear modulus 15/(4A′ − 4B′ + 3D′) = 29.9 GPa.

Hill's means of the two bounds are K = 78.9 GPa and G = 33.4 GPa. Young's modulus is then 9KG/(3K + G) = 87.8 GPa, and Poisson's ratio (3K − 2G)/(6K + 2G) = 0.314. The universal index of anisotropy comes from the ratios of the bounds, as 5 × 36.913/29.904 + 81.975/75.815 − 6 = 1.25, where an isotropic solid has 0.

Pugh's ratio K/G is 2.36. The larger it is, the more easily the crystal shears for its resistance to compression.

### How it depends on direction

Written with four indices, C_ijkl is the entry of Voigt's matrix, and S_ijkl is that of the compliance above, halved for each of its two pairs of indices that is a shear. Along a unit vector n, Young's modulus is 1/(S_ijkl n_i n_j n_k n_l), and the linear compressibility, by which a pressure shortens that direction, is S_ijkk n_i n_j. The shear modulus and Poisson's ratio also depend on a second direction at right angles, so the table has their ranges. The squares of the three sound speeds are the eigenvalues of C_ijkl n_j n_l over the density. The directions are those of the conventional cell.

| direction | Young's modulus (GPa) | linear compressibility (1/TPa) | shear modulus (GPa) | Poisson's ratio | sound speeds (km/s) |
| --- | --- | --- | --- | --- | --- |
| [1 0 0] | 122.4 | 2.96 | 21.6 to 40.4 | 0.16 to 0.48 | 1.97, 2.69, 5.46 |
| [0 1 0] | 120.2 | 3.44 | 18.6 to 41.2 | 0.11 to 0.48 | 1.83, 2.72, 5.40 |
| [0 0 1] | 99.7 | 6.46 | 19.3 to 23.5 | 0.14 to 0.22 | 1.91, 2.17, 4.56 |
| [1 1 0] | 119.5 | 3.20 | 19.9 to 42.4 | 0.12 to 0.50 | 1.89, 2.75, 5.40 |
| [1 −1 0] | 121.6 | 3.20 | 19.6 to 41.3 | 0.12 to 0.49 | 1.88, 2.73, 5.45 |
| [1 0 1] | 63.3 | 4.58 | 27.3 to 50.4 | 0.21 to 0.50 | 2.38, 3.09, 4.42 |
| [1 0 −1] | 75.5 | 6.26 | 19.7 to 37.6 | 0.05 to 0.48 | 1.94, 2.85, 4.36 |
| [0 1 1] | 63.8 | 4.88 | 24.9 to 50.7 | 0.10 to 0.59 | 2.23, 3.12, 4.38 |
| [0 1 −1] | 57.7 | 6.05 | 26.4 to 42.0 | 0.16 to 0.49 | 2.27, 3.03, 4.16 |
| [1 1 1] | 67.3 | 3.90 | 31.5 to 43.3 | 0.21 to 0.52 | 2.51, 2.83, 4.77 |
| [1 1 −1] | 58.8 | 5.26 | 28.6 to 50.2 | 0.17 to 0.52 | 2.41, 3.02, 4.43 |
| [1 −1 1] | 64.3 | 5.10 | 23.5 to 51.8 | 0.11 to 0.56 | 2.18, 3.12, 4.40 |
| [1 −1 −1] | 63.3 | 5.60 | 26.1 to 39.5 | 0.14 to 0.50 | 2.28, 2.98, 4.26 |

Over all directions, given as Cartesian unit vectors, Young's modulus runs from 53.3 GPa along (-0.27, -0.65, 0.71) to 124.0 GPa along (1.00, -0.06, -0.06), and the linear compressibility runs from 2.90 per TPa along (0.97, -0.21, 0.07) to 6.84 per TPa along (-0.09, -0.08, 0.99). The shear modulus runs from 18.2 to 53.7 GPa, and Poisson's ratio from 0.05 to 0.60.

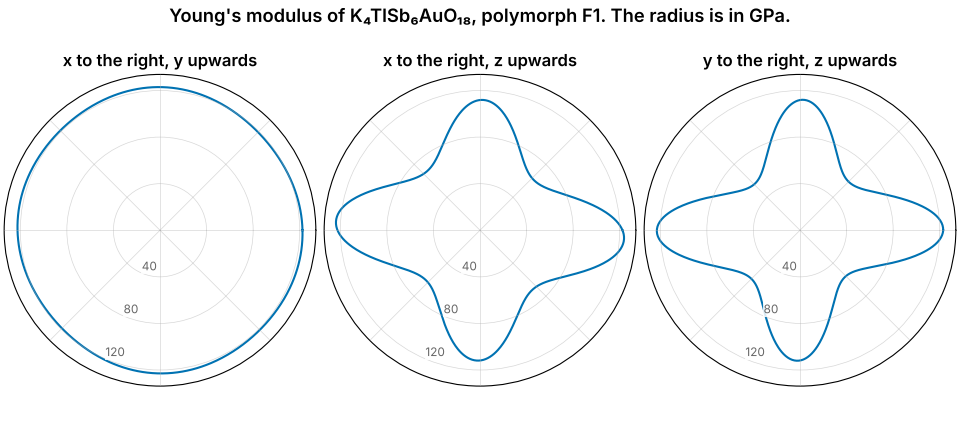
Young's modulus of polymorph F1 along each direction in the three Cartesian planes. An isotropic solid would give three equal circles. Over all directions, in these planes or not, it runs from 53.3 to 124.0 GPa.

### Sound and the Debye temperature

With the standard atomic masses, the cell's 3152.56 u in 930.81 Å³ make a density ρ of 5.624 g/cm³. In a polycrystal the longitudinal speed is √((K + 4G/3)/ρ) = 4.685 km/s and the transverse √(G/ρ) = 2.437 km/s. With these as v_l and v_t, Debye's mean speed is v = [(2/v_t³ + 1/v_l³)/3]^(−1/3) = 2.727 km/s. Averaging the single crystal's own 1/v³ over directions gives 2.665 km/s instead. With 60 atoms in the cell, Debye's wave number is k_D = (6π² N/V)^(1/3) = 1.5628 per Å, and the Debye temperature is ħ k_D v/k_B = 326 K. It governs the lattice's heat capacity at low temperatures, and ignores the optical branches.

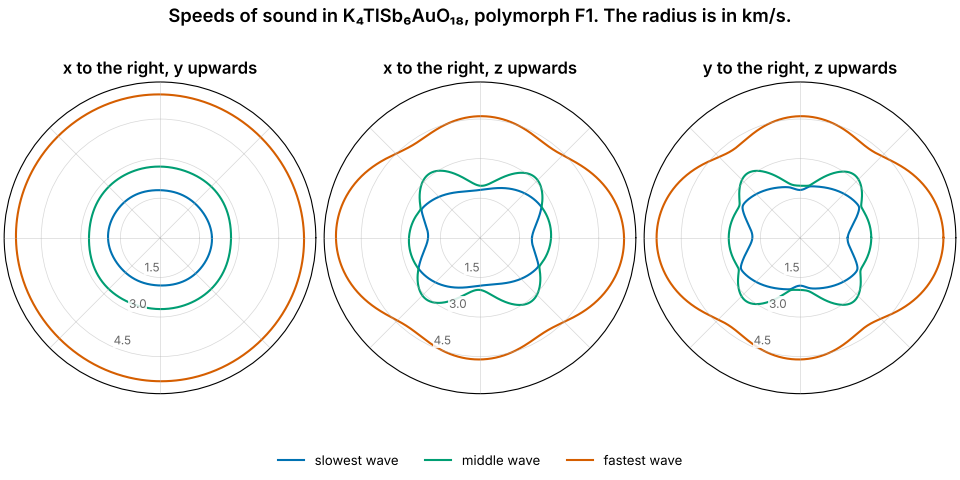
The phase speeds of the three sound waves of polymorph F1 along each direction in the three Cartesian planes. In these planes the slowest falls to 1.80 km/s, and the fastest reaches 5.47 km/s.

For error bars, the working above was repeated on 1,000 tensors. In each, every independent constant was shifted by a Gaussian draw with a standard deviation of 0.62 GPa. The noise in the pressure, 0.18 GPa, was drawn once for all the constants whose indices are both at most 3, and separately for each that has one such index. Half the range that holds the middle 68% of the results gives K = 78.9 ± 0.3 GPa, G = 33.4 ± 0.3 GPa, a Young's modulus of 87.8 ± 0.7 GPa, a Poisson's ratio of 0.314 ± 0.002, a longitudinal speed of 4.68 ± 0.01 km/s, a transverse speed of 2.44 ± 0.01 km/s and a Debye temperature of 326 ± 1 K. These leave out the uncertainty of Hill's mean itself, which the bounds put within ±3.1 GPa for K and ±3.5 GPa for G.

### Films

A film that is held to a substrate has an equal strain e in its plane and no stress on its faces. Its energy per volume is M e², where M is the plane's biaxial modulus, and its strain along the normal is proportional to e. The tensor gives these for the low-index planes:

| plane | biaxial modulus (GPa) | normal strain over e | energy at a misfit of 2% (meV/atom) |
| --- | --- | --- | --- |
| (1 0 0) | 126.1 | -0.78 | 4.9 |
| (0 1 0) | 139.0 | -0.66 | 5.4 |
| (0 0 1) | 234.1 | -0.50 | 9.1 |
| (1 1 0) | 129.1 | -0.78 | 5.0 |
| (1 0 1) | 114.3 | -0.95 | 4.4 |
| (1 0 −1) | 116.2 | -1.07 | 4.5 |
| (1 −1 0) | 127.3 | -0.76 | 4.9 |
| (0 1 1) | 112.4 | -1.09 | 4.4 |
| (0 1 −1) | 111.3 | -1.13 | 4.3 |
| (1 1 1) | 113.1 | -0.98 | 4.4 |
| (1 1 −1) | 116.0 | -1.11 | 4.5 |
| (1 −1 1) | 129.6 | -0.78 | 5.0 |
| (1 −1 −1) | 107.7 | -1.07 | 4.2 |

### How far to trust it

These are the constants of a perfect crystal at 0 K without vibrations. Warming usually softens a crystal, and pores soften a polycrystal much more. No error bar here covers the functional's own error. The cell has no centre of inversion, so a strain may polarise it. These constants are at zero electric field, and the sound speeds leave out the stiffening that such a polarisation would bring.

## Ideal strength of K4TlSb6AuO18, polymorph F1

The ideal strength is the highest stress that a perfect crystal bears before it gives way. A real one fails at its flaws far sooner, but the ideal strength sets the limit, and shows which bonds go first and whether shear or tension is the easier way to fail.

This polymorph has several orderings, and the values are for one of them: F1-14, 60 atoms in P1, standing for 64% of the weight at 300 K.

The settings and the unstrained structure are those of the elastic constants: VASP with plane waves up to 600 eV and r²SCAN+rVV10, in a cell of 60 atoms with a 2×2×2 k-mesh. There is no spin polarisation or spin–orbit coupling. A load is applied in steps, each to the last one's relaxed cell. One strain is imposed, and the other five and the atoms relax until those stresses match the unstrained cell's, to forces under 10 meV/Å, or 20 after eight points. A relaxation starts from a guess in the open learned potential PET-OMat, where that stays near the start. That guess could break a bond too soon, so where the stress falls by over 3% straight after its highest, the step is done again without it. A load ends once its stress has fallen by about 2% from its highest, or after twelve steps, or at a step that doesn't settle. So only the first peak is found, which may be a slip or a change of structure rather than a fracture. The first pull is across the most widely spaced planes. The shear slides the most widely spaced planes along their shortest repeat, in one sense only. The cell keeps whatever symmetry the load leaves it, so a weaker way of failing that breaks that symmetry, or needs a larger cell, would be missed. The numbers of k-points and of points in the Fourier grids stay as they were, so along a stretch the k-mesh gets finer and the grids coarser.

For each point the listings have VASP's last cycle, its energy in eV and its stress, and then the largest force. The stress is in kbar, in the order xx, yy, zz, xy, yz, zx, and is positive in compression. In the tables it is multiplied by −0.1 and resolved on the load. It is the true stress, and the strain is the engineering one. Normal stresses first have the finite basis's offset taken off, which is 0.199 GPa, with tension positive, times the unstrained volume over the cell's own. The unstrained cell keeps a stress of -0.001 -0.001 -0.002 0.000 0.000 0.001 GPa, with tension positive and in the order xx, yy, zz, yz, xz, xy. Indices are the conventional cell's, and Cartesian directions refer to the frame that has x along a and y in the plane of a and b. The unstrained cell's last point was:

```
DAV:  14    -0.878055509030E+03   -0.48858E-07   -0.54388E-07  3840   0.123E-02
   1 F= -.87805551E+03 E0= -.87805551E+03  d E =-.364861E-32
  in kB      -1.97255    -1.97662    -1.96578    -0.00898    -0.00307     0.00180
```

Gaps are followed on the k-mesh alone, whose points are in the calculated cell's reciprocal vectors, so the true one may be smaller.

The levels, in eV, are:

```
on the mesh  k = 0.5000 0.5000 0.5000  highest filled 3.0623  lowest empty 6.1920
on the mesh  k = 0.0000 0.0000 0.0000  highest filled 2.9917  lowest empty 5.4536
```

The gap is 5.4536 − 3.0623 = 2.3913 eV.

### The pull across (0 0 1)

In Cartesian axes the pull is along (0.00, 0.00, 1.00). Each step adds a strain of 4% to the last cell. At step 3 the stress fell when the relaxation started from the guess, so that run is set aside, and from that step on the listings are of runs without one.

Step 1:

```
point 1
DAV:  14    -0.877576213163E+03   -0.84619E-06   -0.10138E-05  4872   0.313E-02
   1 F= -.87757621E+03 E0= -.87757621E+03  d E =-.287590E-36
  in kB       0.07673     0.10689   -41.73966    -0.11039     0.06409     0.10624
  largest force 39.4 meV/Å
point 2
DAV:  12    -0.877581238611E+03   -0.14362E-05   -0.27747E-05  6024   0.472E-02
   1 F= -.87758124E+03 E0= -.87758124E+03  d E =-.117851E-25
  in kB      -1.62071    -1.63588   -40.09736    -0.01500    -0.01695     0.00907
  largest force 8.5 meV/Å
point 3
DAV:   9    -0.877581349519E+03    0.36474E-07   -0.11731E-05  5216   0.331E-02
   1 F= -.87758135E+03 E0= -.87758135E+03  d E =-.240537E-13
  in kB      -2.17557    -2.17821   -40.00218    -0.00643     0.00371    -0.01403
  largest force 7.3 meV/Å
```

The last point's cell, positions and forces are:

```
  volume of cell :      961.18
      direct lattice vectors                 reciprocal lattice vectors
     9.245252085  0.002678251 -0.011701366     0.108150774 -0.061930200 -0.024329944
     4.610980253  8.060329880 -0.020417580    -0.000034408  0.124087164  0.001215725
     2.829476824 -0.125573203 12.897147526     0.000098069  0.000140255  0.077516375

 POSITION                                       TOTAL-FORCE (eV/Angst)
 -----------------------------------------------------------------------------------
      7.49327      6.89024     10.78076        -0.000486     -0.000778     -0.001259
     11.04115      1.53409     10.69429         0.000620     -0.000610      0.000873
     13.91007      7.33561     10.68974         0.000519     -0.000147     -0.000153
      9.59977      0.94921      4.36911        -0.001245     -0.000704     -0.000407
     10.57008      3.64800      4.43253        -0.000435      0.001092      0.001219
      7.79312      3.12054      4.50158        -0.001430      0.000527      0.000333
      2.86877      0.93336      8.44898        -0.000095     -0.001376     -0.000461
      6.50867      6.31565      8.50610        -0.000649     -0.000225     -0.001121
      9.26946      0.42790      8.43114         0.001013     -0.000370     -0.001246
      9.51062      4.26324      2.18498        -0.001814      0.000867      0.000188
     10.60126      1.58922      2.10368        -0.001188      0.001178     -0.000112
      7.74126      2.01437      2.20185        -0.000946      0.001934     -0.001833
      7.49352      1.54460     10.74093         0.000248     -0.000239     -0.000309
      6.41208      4.21366     10.71669         0.000446     -0.000932      0.000040
      4.67700      1.98436     10.73601         0.000199     -0.001406      0.000298
      4.96913      3.70320      4.47227        -0.000307     -0.000310     -0.000208
      5.92019      6.36203      4.23782         0.001767      0.000571     -0.000697
     12.41024      5.88102      4.37080        -0.001049      0.000980      0.000103
      7.44418      3.64039      8.44175         0.000024     -0.000939      0.000356
      6.49368      0.93128      8.44858        -0.000044     -0.000817     -0.000602
      4.64470      3.10620      8.42326         0.000599     -0.000144     -0.000212
      4.91481      6.90108      1.97181         0.000052     -0.000806     -0.001149
      5.97819      4.19366      2.17986        -0.000334     -0.000028     -0.001505
     12.35106      4.59714      2.14668        -0.000685      0.001060     -0.000957
     12.15220      4.25665     10.66435        -0.001059     -0.001289      0.000891
     11.05444      6.89202     10.77302         0.001124     -0.000752      0.000896
      9.30031      4.60511     10.69132         0.000712     -0.001214      0.001646
      9.55942      6.35347      4.38865        -0.000444      0.000953      0.001634
      5.88852      0.95927      4.48607        -0.000198      0.001091      0.001584
      3.14306      0.40438      4.28959        -0.000392      0.001412      0.000672
     12.03421      6.36518      8.49128         0.001121     -0.001555     -0.000055
     11.13563      3.61171      8.41632        -0.000533     -0.000249      0.000255
      9.25293      5.82345      8.44414         0.001203      0.000744      0.000078
      4.97070      1.56335      2.17088         0.000491      0.000480     -0.000615
     10.64975      6.92955      2.13427        -0.000636      0.000520     -0.000168
      7.77794      7.39574      1.95455         0.000332      0.001685     -0.000586
      3.14911      2.48900      5.89600         0.000218     -0.000136      0.000650
      9.27486      2.60113      6.93942        -0.000053     -0.000096     -0.000292
      4.60845      5.24692      6.99742         0.000140     -0.000413      0.000334
      3.16419      2.49181      0.37413         0.000258      0.000116      0.001109
      7.68542      5.30833      5.86541        -0.000069      0.000124     -0.000170
      9.31417      7.91681      6.92760         0.000417      0.000504     -0.001019
      6.69765      0.89239      0.06926         0.000850      0.000596     -0.000546
     12.40361      7.98482      5.88802        -0.000504      0.000475      0.000413
      6.22383      2.59063      3.37776        -0.001885      0.001010     -0.001844
     10.83442     -0.08336      9.56578         0.001163     -0.001372      0.002850
      9.31201      2.60075      3.26871        -0.002051      0.001496      0.000550
      7.74014     -0.07275      9.63235         0.000289     -0.001777      0.003335
     10.83758      5.27868      3.27829        -0.001290      0.001919      0.001896
      6.18896      2.56109      9.57659         0.000834     -0.001475     -0.001005
      4.65032      5.23812      3.20149        -0.001473      0.001598     -0.004148
     12.37801      2.55661      9.61777         0.000323     -0.002301      0.000593
      6.19044      7.99652      3.14295        -0.000525     -0.000253     -0.003696
     10.80437      5.21868      9.54928         0.000413     -0.000784      0.003012
      9.34977      7.95820      3.20098        -0.001260      0.001610     -0.001543
      7.74629      5.21411      9.63187         0.001240     -0.001637      0.002791
      7.66213      6.83492     12.82198        -0.001466     -0.003298     -0.002994
     10.76736      7.07166     12.80130         0.006434      0.002872      0.001740
      7.68810      4.24913      0.27926        -0.000060      0.001016     -0.000438
     13.89836      5.34679     12.28308         0.001555      0.000005      0.001016
 -----------------------------------------------------------------------------------
    total drift:                                0.010212      0.001467      0.001289
```

The levels, in eV, are:

```
on the mesh  k = 0.5000 0.5000 0.5000  highest filled 2.6979  lowest empty 5.8409
on the mesh  k = 0.0000 0.0000 0.0000  highest filled 2.5867  lowest empty 5.1645
```

The gap is 5.1645 − 2.6979 = 2.4666 eV.

Step 2:

```
point 1
DAV:  14    -0.876445144166E+03    0.48560E-06   -0.92979E-06  4808   0.328E-02
   1 F= -.87644514E+03 E0= -.87644514E+03  d E =-.573557E-25
  in kB       0.43243     0.41605   -56.42107    -0.10520     0.10230     0.05340
  largest force 52.0 meV/Å
point 2
DAV:  15    -0.876465297744E+03    0.25561E-05   -0.63899E-06  4560   0.437E-02
   1 F= -.87646530E+03 E0= -.87646530E+03  d E =-.749648E-43
  in kB      -1.80368    -1.85359   -49.67483     0.04690    -0.03335     0.01838
  largest force 19.1 meV/Å
point 3
DAV:  12    -0.876466189100E+03   -0.82840E-06   -0.15289E-05  5304   0.467E-02
   1 F= -.87646619E+03 E0= -.87646619E+03  d E =-.853326E-27
  in kB      -1.95457    -1.97088   -47.43671     0.00173    -0.01237    -0.02541
  largest force 8.7 meV/Å
```

The last point's cell, positions and forces are:

```
  volume of cell :      998.65
      direct lattice vectors                 reciprocal lattice vectors
     9.238540236  0.003562368 -0.021533486     0.108211740 -0.061971168 -0.023324204
     4.608419828  8.058743339 -0.031066855    -0.000044950  0.124119344  0.001248496
     2.813799779 -0.133872040 13.410205544     0.000173657  0.000188032  0.074535512

 POSITION                                       TOTAL-FORCE (eV/Angst)
 -----------------------------------------------------------------------------------
      7.47173      6.87779     11.26770        -0.001495     -0.001128     -0.000238
     11.02198      1.53296     11.16730         0.001064      0.003852     -0.001501
     13.88484      7.33153     11.16265        -0.000074      0.000804     -0.001120
      9.59780      0.93122      4.37476         0.004100     -0.000578      0.001595
     10.57555      3.64868      4.45683        -0.000327      0.004012      0.000988
      7.78747      3.10382      4.54553        -0.000642      0.002146      0.000796
      2.84978      0.91868      8.92895        -0.000568     -0.003330     -0.001806
      6.48785      6.31077      8.98785        -0.001215     -0.000533     -0.001130
      9.25119      0.41852      8.90659         0.000007      0.000506     -0.001497
      9.48686      4.26297      2.22127         0.001799     -0.004135     -0.005385
     10.58732      1.60314      2.11211        -0.001575      0.001317     -0.001300
      7.73902      2.01537      2.23219         0.000333     -0.002439      0.001844
      7.47540      1.53768     11.21790        -0.001403      0.000828      0.001829
      6.38727      4.21215     11.18989         0.001058     -0.001561     -0.002550
      4.65547      1.97827     11.21082        -0.000707     -0.001881      0.001223
      4.97288      3.70824      4.49551        -0.002467     -0.000595      0.002492
      5.92834      6.36431      4.22177        -0.002032      0.001760      0.005100
     12.40409      5.89165      4.37254        -0.001826      0.000529      0.001080
      7.42706      3.62749      8.92109         0.000745      0.000595     -0.000232
      6.47091      0.92577      8.92635         0.001501     -0.000184     -0.001010
      4.63024      3.09525      8.89442         0.001732     -0.001603     -0.002913
      4.91330      6.88966      1.95518        -0.002164      0.000864      0.001922
      5.97533      4.18720      2.19734         0.007084      0.002853      0.000520
      3.10121      4.58468      2.17988        -0.000853     -0.000617     -0.002105
     12.13683      4.24454     11.13756         0.000759     -0.001581     -0.003105
     11.04119      6.88578     11.26165         0.001228     -0.001350      0.000502
      9.27411      4.59803     11.17758         0.000558     -0.000869      0.000779
      9.55600      6.35083      4.40887        -0.000082     -0.002307     -0.000036
      5.87359      0.96552      4.52236         0.000439     -0.001882     -0.000740
      3.12936      0.40284      4.29476         0.000354     -0.000825      0.004172
     12.00726      6.35080      8.97308         0.001229      0.000411     -0.003248
     11.10052      3.61072      8.89311        -0.000576      0.001832     -0.001680
      9.23746      5.82505      8.93115        -0.000896     -0.000072     -0.002429
      4.97106      1.55913      2.19628        -0.002279      0.002500     -0.000438
     10.64107      6.92836      2.15048        -0.002418     -0.000269     -0.002602
      7.77969      7.40165      1.94158        -0.000077      0.000464      0.000932
      3.16704      2.47380      5.87370        -0.000423      0.000870      0.005343
      9.24464      2.59187      7.43144        -0.000497      0.000762     -0.002135
     13.83510      5.24788      7.52139         0.000724     -0.000011     -0.004886
      3.15843      2.48799      0.38047        -0.001616      0.001417      0.003107
      7.66196      5.31907      5.81749         0.001918      0.000389      0.005375
      9.29822      7.90637      7.43508         0.001594      0.000987     -0.005473
      6.70778      0.88417      0.07583        -0.000861     -0.002562      0.002058
     12.39636      7.98941      5.85776        -0.000389     -0.002831      0.006332
      6.22071      2.58810      3.40113        -0.003103     -0.001032     -0.004871
     10.81301     -0.08841     10.05202         0.000735      0.000051      0.004610
      9.30725      2.59848      3.31005        -0.001873      0.000444     -0.005480
      7.72034     -0.07813     10.10482        -0.000459     -0.000586      0.004332
     10.83019      5.27752      3.28984         0.000736     -0.000299     -0.004133
      6.16985      2.55346     10.05993        -0.000816      0.000999      0.004846
      4.64686      5.23591      3.21767         0.001976     -0.003415     -0.004359
     12.35285      2.54939     10.07248        -0.002488      0.000904      0.003407
      6.18563      7.99348      3.12006        -0.000010     -0.002960     -0.003199
     10.78068      5.21188     10.04369        -0.002615     -0.000822      0.002919
      9.34354      7.95542      3.22216         0.003342      0.003350     -0.006190
      7.72734      5.20726     10.10279        -0.000257     -0.000819      0.008670
      7.64418      6.81567     13.31309         0.002735      0.000538      0.000393
     10.75613      7.06537     13.29551        -0.001435      0.000664     -0.001713
      7.68824      4.25561      0.29798         0.000594      0.004597      0.000623
     13.87388      5.33609     12.74232         0.002173      0.001831      0.001713
 -----------------------------------------------------------------------------------
    total drift:                               -0.004599     -0.001951      0.016338
```

The levels, in eV, are:

```
on the mesh  k = 0.5000 0.5000 0.5000  highest filled 2.4486  lowest empty 5.5810
on the mesh  k = 0.0000 0.0000 0.0000  highest filled 2.3194  lowest empty 4.8799
```

The gap is 4.8799 − 2.4486 = 2.4313 eV.

Step 3:

```
point 1
DAV:  14    -0.874326544984E+03   -0.89253E-06   -0.66153E-06  4368   0.550E-02
   1 F= -.87432654E+03 E0= -.87432654E+03  d E =-.190134-100
  in kB     -23.01427   -22.02891  -124.51022    -0.08584    -0.35054     0.39789
  largest force 878.6 meV/Å
point 2
DAV:  16    -0.875272325718E+03   -0.16421E-05   -0.19582E-05  5904   0.568E-02
   1 F= -.87527233E+03 E0= -.87527233E+03  d E =-.731606E-29
  in kB      -1.61574    -1.41411   -62.12584     0.00243    -0.37470    -0.20257
  largest force 172.5 meV/Å
point 3
DAV:  19    -0.875506090027E+03    0.16978E-05   -0.62140E-06  4208   0.432E-02
   1 F= -.87550609E+03 E0= -.87550609E+03  d E =-.159662E-38
  in kB      -0.42899    -0.48315   -41.32354     0.01772     0.19676     0.03668
  largest force 86.7 meV/Å
point 4
DAV:  19    -0.875598184835E+03   -0.26908E-05   -0.14733E-05  5000   0.568E-02
   1 F= -.87559818E+03 E0= -.87559818E+03  d E =-.138856E-39
  in kB      -0.91166    -1.08512   -25.72170     0.05913    -0.13959     0.01734
  largest force 126.6 meV/Å
point 5
DAV:  14    -0.875604839930E+03   -0.26955E-05   -0.12342E-05  4928   0.330E-02
   1 F= -.87560484E+03 E0= -.87560484E+03  d E =-.250069E-29
  in kB      -1.82931    -1.92494   -23.80447     0.02757     0.04717    -0.04255
  largest force 82.8 meV/Å
point 6
DAV:  14    -0.875606532685E+03    0.22832E-05   -0.31908E-06  4288   0.264E-02
   1 F= -.87560653E+03 E0= -.87560653E+03  d E =-.197529E-24
  in kB      -1.94602    -1.90321   -24.94483    -0.01151    -0.01745     0.01794
  largest force 39.1 meV/Å
point 7
DAV:  10    -0.875606683515E+03   -0.61045E-06   -0.17533E-05  5664   0.555E-02
   1 F= -.87560668E+03 E0= -.87560668E+03  d E =-.203544E-20
  in kB      -1.74723    -1.75098   -24.63061    -0.02199    -0.02507     0.00168
  largest force 25.4 meV/Å
point 8
DAV:  10    -0.875607016645E+03    0.14407E-05   -0.72943E-06  4672   0.421E-02
   1 F= -.87560702E+03 E0= -.87560702E+03  d E =-.987141E-16
  in kB      -1.76180    -1.75415   -24.70017    -0.00011    -0.02517     0.00335
  largest force 13.5 meV/Å
point 9
DAV:  11    -0.875606752519E+03   -0.76919E-06   -0.37098E-06  4032   0.315E-02
   1 F= -.87560675E+03 E0= -.87560675E+03  d E =-.328986E-11
  in kB      -1.74862    -1.77923   -24.67661    -0.00652    -0.00997     0.00493
  largest force 17.7 meV/Å
```

The last point's cell, positions and forces are:

```
  volume of cell :     1043.25
      direct lattice vectors                 reciprocal lattice vectors
     9.263140393  0.002166535 -0.023088782     0.107913543 -0.061811419 -0.022332032
     4.619497073  8.072659172 -0.021324735    -0.000026419  0.123892748  0.001026238
     2.820257357 -0.114918918 13.946212454     0.000178617  0.000087108  0.071668653

 POSITION                                       TOTAL-FORCE (eV/Angst)
 -----------------------------------------------------------------------------------
      7.50110      6.91301     11.84059         0.002146      0.001063      0.002783
     11.04056      1.55143     11.77001         0.000790     -0.002620      0.002094
     13.91031      7.34754     11.75659         0.001507     -0.000318      0.001625
      9.64292      0.95327      4.32782        -0.003855     -0.000606      0.001882
     10.60486      3.67166      4.37627        -0.001899     -0.001838      0.002237
      7.81000      3.11991      4.46140        -0.002940      0.000625      0.000603
      2.83994      0.94029      9.54185         0.003883     -0.001155     -0.002866
      6.50022      6.34418      9.59369         0.002089     -0.000430     -0.001264
      9.27472      0.42754      9.50759         0.002670      0.000959     -0.001514
      9.52996      4.26851      2.14165        -0.002103      0.000616      0.001962
      1.36494      1.60100      2.08973        -0.002441      0.000157      0.001387
      7.77006      2.01693      2.16665        -0.000408      0.002338      0.001793
      7.49280      1.54179     11.82189         0.001810     -0.001955      0.000912
      6.41095      4.23328     11.79964         0.001813      0.000033     -0.000099
      4.65719      1.99465     11.82535         0.002085      0.001092      0.001282
      4.99920      3.70969      4.42767        -0.003479     -0.000944      0.003154
      5.93489      6.38425      4.19425        -0.002247     -0.000084      0.001908
     12.43314      5.89278      4.30480        -0.002779      0.001698      0.002294
      7.42340      3.64279      9.52879         0.002683     -0.000424     -0.001593
      6.48494      0.95389      9.53664         0.002907     -0.000706     -0.001052
      4.64127      3.10588      9.51690         0.004025      0.000182     -0.000097
      4.91402      6.92362      1.95595        -0.001854      0.001617     -0.004470
      5.99309      4.21012      2.13829        -0.002651      0.000289      0.001912
      3.12591      4.60392      2.11562        -0.001943      0.001764      0.002138
     12.16005      4.27023     11.72943         0.001729     -0.000036      0.000523
     11.04845      6.91336     11.82706        -0.000359     -0.000074      0.006600
      9.29016      4.61778     11.76026         0.002677     -0.000157      0.001995
      9.60494      6.36167      4.33755        -0.004961     -0.000607      0.003143
      5.90197      0.98063      4.44746        -0.001968     -0.000534      0.002041
      3.15028      0.39383      4.25674        -0.002778      0.002741      0.001627
     12.02335      6.37859      9.56210         0.002025     -0.000151     -0.001527
     11.13067      3.63056      9.49409         0.003228     -0.000023     -0.001649
      9.25480      5.83009      9.51747         0.003341     -0.000730     -0.000545
      4.98001      1.56596      2.13839        -0.002157      0.000995      0.003706
     10.66976      6.95560      2.08622        -0.002679     -0.001050      0.002457
      7.79765      7.40323      1.93659        -0.001700      0.000004     -0.000318
      3.16936      2.49349      5.70301        -0.000314     -0.000777     -0.002474
      9.25761      2.58791      8.14175        -0.000051     -0.000870      0.000058
     13.88437      5.27117      8.22170         0.000794     -0.000204     -0.000586
      3.17784      2.49336      0.36320         0.001855     -0.000254     -0.005061
      7.71013      5.33673      5.66702        -0.000619     -0.000212     -0.001679
      9.29681      7.95357      8.14379        -0.000670      0.000745     -0.000921
      6.69491      0.88759      0.06379         0.004227     -0.000975     -0.017138
     12.42931      7.99597      5.70591         0.000067      0.001247     -0.001586
      6.24545      2.60016      3.32442        -0.009797      0.002440     -0.002557
     10.83400     -0.07510     10.65350         0.009160     -0.000605      0.001995
      9.33879      2.60985      3.24582        -0.007999      0.002787     -0.000778
      7.73557     -0.06818     10.68826         0.010007     -0.000117      0.000088
     10.86781      5.29175      3.20933        -0.006473      0.003387     -0.004602
      6.17914      2.56981     10.68090         0.006874     -0.000511      0.002936
      4.66625      5.24945      3.17574        -0.012233      0.002341     -0.001539
     12.37923      2.56723     10.67798         0.008590     -0.001089      0.001525
      6.20822      8.01458      3.09930        -0.008616      0.002448     -0.000703
     10.80149      5.23313     10.62930         0.007280     -0.004522      0.001195
      9.37536      7.97491      3.18106        -0.011432     -0.000300     -0.000622
      7.73937      5.22834     10.69060         0.011091     -0.003650     -0.000999
      7.65774      6.86349     13.86856        -0.001816     -0.000124      0.001761
     10.77028      7.08766     13.84530         0.003297     -0.001822     -0.003441
      7.70955      4.23454      0.24430        -0.001156      0.000469     -0.005598
     13.90796      5.36124     13.35119         0.001725     -0.001563      0.005661
 -----------------------------------------------------------------------------------
    total drift:                               -0.000716     -0.012052     -0.001736
```

The levels, in eV, are:

```
on the mesh  k = 0.5000 0.5000 0.5000  highest filled 2.2927  lowest empty 5.4252
on the mesh  k = 0.0000 0.0000 0.0000  highest filled 2.1947  lowest empty 4.6204
```

The gap is 4.6204 − 2.2927 = 2.3277 eV.

The table follows the longest of each kind of bond that the unstrained crystal has, which are the contacts within 1.2 times an atom's nearest distance and under 1 Å longer than the sum of the covalent radii, or else under 1.1 times that sum, counting only a cation's distances to anions. Together, the steps are:

| strain (%) | stress (GPa) | energy (meV/atom) | volume (Å³/atom) | space group | gap on the mesh (eV) | longest Au–O (Å) | longest K–O (Å) | longest Sb–O (Å) | longest Tl–O (Å) |
| --- | --- | --- | --- | --- | --- | --- | --- | --- | --- |
| 0.00 | -0.002 | 0.00 | 15.513 | P1 | 2.391 | 2.038 | 3.056 | 2.080 | 3.006 |
| 4.00 | 3.808 | 7.90 | 16.020 | P1 | 2.467 | 2.066 | 3.253 | 2.088 | 3.167 |
| 8.16 | 4.559 | 26.49 | 16.644 | P1 | 2.431 | 2.073 | 3.749 | 2.098 | 3.225 |
| 12.49 | 2.291 | 40.81 | 17.387 | P1 | 2.328 | 2.053 | 4.402 | 2.089 | 3.110 |

In the relaxed steps the other five stresses stay within 0.027 GPa of the unstrained cell's. The first step's rise in stress over its strain is 95.3 GPa, where the elastic tensor, calculated separately, gives 111.8 for a very small one. The work of a step is the mean of stress times volume at its two ends, times its logarithmic strain, summed over the components. Up to step 2 that comes to 24.2 meV per atom, against a rise in energy of 26.5.

The highest stress is 4.56 GPa, at step 2, so the peak lies at a strain between 4.0 and 12.5%. If the curve bends downwards, no step rises by more than the one before it, so the peak is at most 2 × 3.808 − (-0.002) = 7.62 GPa. The strength is then 4.56 to 7.62 GPa. At step 3 the bond that has stretched most in proportion, which need not be the longest, is K–O, from 2.84 Å at rest to 4.19.

### The shear on (0 0 −1) along [1 0 0]

In Cartesian axes the plane's normal is (0.00, 0.00, -1.00), and the side that it faces slides along (1.00, 0.00, 0.00). Each step adds a strain of 5.3% to the last cell.

Step 1:

```
point 1
DAV:  12    -0.877880303006E+03   -0.10027E-05   -0.20923E-05  5656   0.426E-02
   1 F= -.87788030E+03 E0= -.87788030E+03  d E =-.518013E-31
  in kB      -1.79634    -2.10424    -2.01038    -0.12011     0.04328    10.57414
  largest force 31.9 meV/Å
point 2
DAV:  10    -0.877881570141E+03   -0.17215E-05   -0.23509E-05  5752   0.487E-02
   1 F= -.87788157E+03 E0= -.87788157E+03  d E =-.496006E-26
  in kB      -1.83506    -1.78027    -1.78839    -0.00219    -0.00854    10.93273
  largest force 10.5 meV/Å
point 3
DAV:  10    -0.877881353693E+03   -0.11712E-05   -0.18114E-05  5720   0.446E-02
   1 F= -.87788135E+03 E0= -.87788135E+03  d E =-.578467E-13
  in kB      -1.91655    -1.87714    -1.87478     0.00345    -0.00798    10.87047
  largest force 13.5 meV/Å
point 4
DAV:  10    -0.877881589136E+03   -0.83787E-06   -0.92008E-06  4840   0.365E-02
   1 F= -.87788159E+03 E0= -.87788159E+03  d E =-.616102-115
  in kB      -1.94559    -1.97401    -1.93711    -0.00969    -0.00373    10.89720
  largest force 9.1 meV/Å
```

The last point's cell, positions and forces are:

```
  volume of cell :      932.94
      direct lattice vectors                 reciprocal lattice vectors
     9.265138147  0.001588127  0.000298374     0.107942658 -0.061571704 -0.019628733
     4.619947734  8.102533399 -0.010054158    -0.000021195  0.123431745  0.001184804
     2.192280634 -0.118926607 12.428877297    -0.000002608  0.000101326  0.080459220

 POSITION                                       TOTAL-FORCE (eV/Angst)
 -----------------------------------------------------------------------------------
      7.08372      6.95220     10.35017         0.000809      0.001283      0.000310
     10.60201      1.53996     10.33384         0.001860      0.000317     -0.000719
     13.49067      7.36479     10.30377         0.001368      0.000681      0.000262
      9.43194      0.97939      4.31042        -0.001595     -0.001050      0.000481
     10.37328      3.68321      4.35183        -0.001124     -0.002582     -0.000585
      7.61048      3.14963      4.38059        -0.001789     -0.001500      0.000253
      2.43217      0.96634      8.08743         0.000985      0.001354      0.000179
      6.09284      6.37561      8.11123         0.000815     -0.000321      0.000347
      8.84488      0.44531      8.07577         0.001940      0.000373     -0.000253
      9.38117      4.27502      2.09012        -0.002624      0.000002      0.000569
     10.44769      1.58130      2.04860        -0.001933     -0.001599      0.000714
      7.58140      2.02182      2.12073        -0.001918     -0.000739     -0.000549
      7.05605      1.54372     10.39172         0.001455      0.001313     -0.000063
      5.98304      4.25111     10.34649         0.001760      0.000085     -0.000462
      4.23667      1.99310     10.38061         0.000889      0.001224      0.000486
      4.78672      3.71376      4.37345        -0.001247     -0.001083      0.000025
      5.71576      6.40370      4.19341        -0.001943     -0.002930     -0.000847
     12.24108      5.88960      4.29755        -0.002263     -0.001279     -0.000367
      7.00078      3.66524      8.07193         0.001565      0.001653      0.000089
      6.07964      0.96332      8.09639         0.000651     -0.000307      0.001087
      4.21382      3.12934      8.10023         0.002204      0.000282     -0.000886
      4.72153      6.96096      1.95787        -0.000672     -0.001227     -0.001402
      5.79918      4.22253      2.09227        -0.001894     -0.000999     -0.000254
     12.19945      4.61899      2.08811        -0.001656     -0.000980     -0.000709
     11.68726      4.27701     10.32459         0.002193      0.001117     -0.000542
     10.59779      6.92916     10.36118        -0.000011      0.001116     -0.001161
      8.86042      4.62754     10.26865         0.001442      0.001672      0.000972
      9.39360      6.39323      4.30223        -0.000415     -0.001805      0.000608
      5.69975      0.97960      4.38196        -0.001092     -0.002119     -0.000494
      2.97110      0.40394      4.21847        -0.002324     -0.001488      0.000449
     11.62454      6.41398      8.12032         0.001360      0.001277      0.000261
     10.75699      3.64589      8.05276         0.000233     -0.000114      0.000567
      8.83195      5.83973      8.05113         0.001541     -0.000292     -0.001107
      4.81321      1.55566      2.07014        -0.002673     -0.000575      0.000555
     10.49760      6.96305      2.06366        -0.001837     -0.001026     -0.000082
      7.60791      7.42065      1.92721        -0.001027     -0.001542     -0.000191
      2.88719      2.51334      5.73999        -0.000800     -0.002178      0.000167
      8.92354      2.60428      6.67162         0.002738      0.003182     -0.000046
      4.25243      5.26247      6.69692         0.001901      0.003025     -0.001873
      3.04613      2.48147      0.39971        -0.002425     -0.001170      0.002484
      7.45613      5.31872      5.71096        -0.003024     -0.002014     -0.001210
      8.94275      7.97009      6.63819         0.000823      0.002751      0.001191
      6.63901      0.90047      0.04798        -0.001880     -0.000271     -0.000052
     12.16037      8.00391      5.73169        -0.003849     -0.000133      0.001568
      6.04480      2.60678      3.27621        -0.000110      0.000219     -0.002525
     10.41419     -0.07169      9.18466         0.005729      0.004113      0.000741
      9.14824      2.61646      3.17751        -0.004388     -0.002955     -0.003509
      7.30694     -0.06797      9.26262         0.007285      0.003897     -0.001239
     10.67056      5.30635      3.20619        -0.001329     -0.000631     -0.003584
      5.76259      2.58449      9.23007         0.002516      0.000944     -0.000175
      4.47793      5.26359      3.12801        -0.002323     -0.001386      0.001248
     11.95359      2.57678      9.28943         0.008499      0.002715      0.001740
      6.01286      8.04360      3.11392        -0.004977     -0.005064     -0.000008
     10.38605      5.25233      9.15367         0.003818      0.003947      0.002062
      9.18697      7.99896      3.12026        -0.002745     -0.000717     -0.001449
      7.30470      5.25040      9.23660         0.003869      0.000360      0.002828
      7.03699      6.88804     12.36902        -0.000329      0.002103      0.000321
     10.11363      7.11023     12.33552        -0.000885      0.000411     -0.000136
      7.59306      4.25764      0.23518        -0.002280     -0.000488      0.000006
     13.40620      5.39940     11.91390         0.001132      0.001150      0.003906
 -----------------------------------------------------------------------------------
    total drift:                                0.010855      0.015208     -0.002863
```

The levels, in eV, are:

```
on the mesh  k = 0.5000 0.5000 0.5000  highest filled 3.0756  lowest empty 6.1261
on the mesh  k = 0.0000 0.0000 0.0000  highest filled 3.0005  lowest empty 5.4318
```

The gap is 5.4318 − 3.0756 = 2.3562 eV.

Step 2:

```
point 1
DAV:  23    -0.877414313116E+03   -0.27825E-06   -0.48899E-06  4040   0.279E-02
   1 F= -.87741431E+03 E0= -.87741431E+03  d E =-.185363E-13
  in kB      -1.76918    -1.84769    -1.58974    -0.11217     0.07929    18.06522
  largest force 52.8 meV/Å
point 2
DAV:  12    -0.877416276686E+03   -0.18164E-06   -0.70949E-06  4536   0.335E-02
   1 F= -.87741628E+03 E0= -.87741628E+03  d E =-.582338-108
  in kB      -1.94070    -1.91947    -1.81927    -0.00819     0.00973    18.17415
  largest force 11.6 meV/Å
point 3
DAV:   9    -0.877416226563E+03   -0.19315E-05   -0.22946E-05  5832   0.439E-02
   1 F= -.87741623E+03 E0= -.87741623E+03  d E =-.102262E-94
  in kB      -1.98191    -1.97577    -1.93660     0.00323    -0.00499    18.09275
  largest force 13.7 meV/Å
point 4
DAV:   9    -0.877416311646E+03    0.65186E-06   -0.29946E-05  6360   0.515E-02
   1 F= -.87741631E+03 E0= -.87741631E+03  d E =-.349451E-86
  in kB      -2.00110    -2.00287    -1.98205    -0.00884     0.00624    18.15401
  largest force 12.0 meV/Å
point 5
DAV:   7    -0.877416153278E+03    0.26425E-05   -0.26735E-05  6248   0.566E-02
   1 F= -.87741615E+03 E0= -.87741615E+03  d E =-.198090E-79
  in kB      -2.06965    -2.11264    -2.25317    -0.01426    -0.00764    18.11956
  largest force 14.8 meV/Å
point 6
DAV:   8    -0.877416267732E+03    0.63374E-06   -0.65971E-06  4600   0.336E-02
   1 F= -.87741627E+03 E0= -.87741627E+03  d E =-.123557E-74
  in kB      -1.98741    -2.00979    -2.02992    -0.00608    -0.00878    18.14899
  largest force 13.2 meV/Å
point 7
DAV:   9    -0.877416152322E+03    0.10316E-05   -0.90233E-06  4776   0.349E-02
   1 F= -.87741615E+03 E0= -.87741615E+03  d E =-.129781E-70
  in kB      -1.88519    -1.86562    -1.69363     0.00939     0.00103    18.18701
  largest force 24.1 meV/Å
point 8
DAV:   9    -0.877416265253E+03    0.20160E-05   -0.11807E-05  4992   0.317E-02
   1 F= -.87741627E+03 E0= -.87741627E+03  d E =-.260629E-65
  in kB      -1.93183    -1.91572    -1.83357     0.00535     0.00303    18.17512
  largest force 17.1 meV/Å
point 9
DAV:   8    -0.877416304722E+03    0.25649E-05   -0.70264E-06  4424   0.326E-02
   1 F= -.87741630E+03 E0= -.87741630E+03  d E =-.727950E-61
  in kB      -1.97403    -1.96115    -1.92430     0.00444    -0.00060    18.15284
  largest force 7.6 meV/Å
```

The last point's cell, positions and forces are:

```
  volume of cell :      936.85
      direct lattice vectors                 reciprocal lattice vectors
     9.243102792  0.007631304  0.000300054     0.108240001 -0.061492708 -0.013943697
     4.614778390  8.128948812 -0.026353095    -0.000101663  0.123079470  0.001425208
     1.525698319 -0.143194457 12.474955267    -0.000002818  0.000261482  0.080163954

 POSITION                                       TOTAL-FORCE (eV/Angst)
 -----------------------------------------------------------------------------------
      6.62993      6.96013     10.37735        -0.001007      0.000356      0.002467
     10.14593      1.54413     10.36063        -0.002841      0.002053      0.004478
     13.02783      7.39280     10.32916        -0.001612     -0.000803      0.000725
      9.19152      0.97361      4.31793         0.001451     -0.000252      0.001312
     10.13124      3.70190      4.36612         0.001556      0.000432      0.000896
      7.36765      3.15330      4.39825         0.001403      0.000004     -0.000242
      1.99562      0.96225      8.10883        -0.001611     -0.001340      0.000163
      5.65106      6.40247      8.12139        -0.001144     -0.000531     -0.000965
      8.38889      0.44508      8.12037        -0.001065      0.000632     -0.001570
      9.14513      4.27375      2.10109        -0.000229     -0.000036     -0.004432
     10.19249      1.58214      2.05414         0.001446      0.001734     -0.003564
      7.35187      2.03145      2.14424         0.001735     -0.000447     -0.003342
      6.60723      1.54805     10.42570        -0.001512      0.000106     -0.000136
      5.52680      4.27240     10.35559        -0.001392      0.000082      0.001249
      3.79222      1.99029     10.39918        -0.002151     -0.001309      0.002222
      4.54910      3.72481      4.38152         0.000316      0.001344      0.001947
      5.49238      6.42537      4.17461         0.001486     -0.000716      0.002325
     11.99727      5.91994      4.28632         0.002584      0.000261      0.002071
      6.55879      3.67130      8.08746        -0.001880     -0.000744      0.000325
      5.63312      0.96359      8.13485        -0.000956     -0.001293     -0.002026
      3.77877      3.13303      8.13070        -0.002248     -0.000195     -0.000742
      4.52390      6.96283      1.91764         0.001288      0.000334      0.000536
      5.57452      4.22405      2.10085         0.004133      0.000264     -0.002663
     11.95940      4.61712      2.10026         0.000227     -0.000713     -0.001683
     11.21338      4.27049     10.36664        -0.003226      0.000324      0.001687
     10.13985      6.93744     10.41264        -0.001450      0.000279      0.000814
      8.39859      4.62582     10.26686         0.000268     -0.001335      0.003137
      9.14498      6.41088      4.29287         0.001067     -0.000332      0.000539
      5.45320      0.98327      4.39548         0.003172      0.000166      0.001322
      2.74225      0.40107      4.20503         0.000210      0.000213      0.000799
     11.17872      6.43118      8.16056        -0.001114     -0.000122     -0.001109
     10.31771      3.67513      8.07410        -0.000327     -0.001552      0.000131
      8.39056      5.86971      8.07866        -0.001558      0.000613     -0.000230
      4.60916      1.54502      2.06860         0.001949      0.001536     -0.001486
     10.27851      6.97250      2.06142         0.002822     -0.000002     -0.002765
      7.40761      7.46068      1.87956         0.002058     -0.000665     -0.002814
      2.61438      2.48565      5.74690        -0.000675     -0.000210     -0.000097
      8.52871      2.58593      6.71896        -0.002002     -0.001111     -0.000021
     13.08832      5.25486      6.72714         0.000194     -0.001043      0.000930
      2.80927      2.44134      0.45948         0.001483     -0.000077     -0.000152
      7.16364      5.31277      5.71300         0.001962     -0.000370     -0.000263
      8.55438      7.97078      6.64081        -0.000174     -0.000352      0.000313
      6.57112      0.81479      0.10649         0.000962     -0.000358     -0.000523
     11.87468      8.01482      5.72554         0.001898     -0.000025     -0.000498
      5.80691      2.60855      3.28726        -0.002531     -0.000560      0.003230
      9.95882     -0.06841      9.22421         0.004231     -0.000161      0.000780
      8.91159      2.62211      3.20286        -0.001890     -0.001448      0.004685
      6.84917     -0.07039      9.30620         0.002550      0.001711      0.001902
     10.42643      5.31840      3.20431        -0.002210     -0.001632      0.000706
      5.32432      2.59131      9.26405         0.006854     -0.000664     -0.000383
      4.25792      5.27319      3.12832        -0.004221     -0.000817     -0.001262
     11.48844      2.58203      9.30908         0.003262     -0.000105     -0.003254
      5.78668      8.05993      3.08716        -0.003080      0.001734      0.000220
      9.93681      5.26929      9.19166         0.003739      0.002364     -0.001002
      8.96106      8.01721      3.10386        -0.006691     -0.001753      0.002333
      6.85001      5.26674      9.24044         0.002138      0.002069     -0.005403
      6.39694      6.85883     12.38979        -0.003601     -0.000599     -0.000975
      9.43274      7.12065     12.34076        -0.003416     -0.001335     -0.001546
      7.38502      4.29416      0.25890        -0.000851      0.007083      0.002653
     12.88835      5.40268     11.90699         0.000224     -0.000687     -0.001748
 -----------------------------------------------------------------------------------
    total drift:                               -0.000119     -0.001276      0.004059
```

The levels, in eV, are:

```
on the mesh  k = 0.5000 0.5000 0.5000  highest filled 3.0845  lowest empty 6.0035
on the mesh  k = 0.0000 0.0000 0.0000  highest filled 2.9976  lowest empty 5.3705
```

The gap is 5.3705 − 3.0845 = 2.2860 eV.

Step 3:

```
point 1
DAV:  14    -0.876799677948E+03    0.49809E-06   -0.19218E-05  5520   0.437E-02
   1 F= -.87679968E+03 E0= -.87679968E+03  d E =-.193533E-11
  in kB      -1.98423    -1.90114    -1.65232    -0.16726     0.00534    20.11587
  largest force 51.2 meV/Å
point 2
DAV:  12    -0.876802757379E+03   -0.18241E-05   -0.28349E-05  5880   0.425E-02
   1 F= -.87680276E+03 E0= -.87680276E+03  d E =-.717201E-79
  in kB      -1.81484    -1.74128    -1.77802    -0.01171    -0.00598    20.61303
  largest force 12.7 meV/Å
point 3
DAV:  10    -0.876802786383E+03    0.52549E-06   -0.60206E-06  4504   0.400E-02
   1 F= -.87680279E+03 E0= -.87680279E+03  d E =-.904165E-57
  in kB      -2.02626    -2.01393    -2.01303    -0.00319     0.01955    20.54316
  largest force 10.7 meV/Å
point 4
DAV:   9    -0.876802858173E+03    0.27002E-05   -0.11392E-05  4784   0.433E-02
   1 F= -.87680286E+03 E0= -.87680286E+03  d E =-.100164E-43
  in kB      -2.03517    -2.01550    -1.99031    -0.00743    -0.00442    20.58865
  largest force 14.0 meV/Å
point 5
DAV:  11    -0.876802747994E+03   -0.10233E-05   -0.14667E-05  5216   0.339E-02
   1 F= -.87680275E+03 E0= -.87680275E+03  d E =-.351169E-33
  in kB      -2.22191    -2.28315    -2.21993     0.02064     0.03647    20.56515
  largest force 32.6 meV/Å
point 6
DAV:   8    -0.876802872168E+03    0.82880E-06   -0.24480E-05  6272   0.527E-02
   1 F= -.87680287E+03 E0= -.87680287E+03  d E =-.503301E-28
  in kB      -1.97968    -1.98197    -1.96031    -0.00032     0.03037    20.58587
  largest force 22.7 meV/Å
point 7
DAV:  10    -0.876802897948E+03    0.18327E-05   -0.87517E-06  4608   0.338E-02
   1 F= -.87680290E+03 E0= -.87680290E+03  d E =-.490107E-23
  in kB      -2.01341    -2.02446    -2.01106    -0.00171     0.02981    20.61588
  largest force 49.1 meV/Å
point 8
DAV:   9    -0.876802783725E+03    0.26379E-05   -0.50694E-06  4152   0.357E-02
   1 F= -.87680278E+03 E0= -.87680278E+03  d E =-.171980E-19
  in kB      -1.90480    -1.92080    -1.90951    -0.00130    -0.00836    20.59367
  largest force 10.0 meV/Å
point 9
DAV:   8    -0.876802877084E+03    0.13398E-05   -0.40680E-06  4040   0.307E-02
   1 F= -.87680288E+03 E0= -.87680288E+03  d E =-.580412E-18
  in kB      -1.97296    -1.96697    -1.97551    -0.00994    -0.02426    20.59034
  largest force 10.7 meV/Å
```

The last point's cell, positions and forces are:

```
  volume of cell :      938.85
      direct lattice vectors                 reciprocal lattice vectors
     9.239011339  0.024428607  0.000296811     0.108399907 -0.061628888 -0.008296934
     4.628895244  8.147809579 -0.044429226    -0.000325080  0.122926273  0.001690359
     0.859743026 -0.169498552 12.491611412    -0.000003732  0.000438679  0.080059932

 POSITION                                       TOTAL-FORCE (eV/Angst)
 -----------------------------------------------------------------------------------
      6.24761      6.96715     10.39138        -0.001205      0.003533      0.001625
      9.79499      1.56738     10.36510        -0.000979      0.000150      0.001146
     12.65880      7.43364     10.35055        -0.000980      0.001210     -0.000215
      8.91210      0.97879      4.31706         0.002028     -0.000879      0.000602
      9.85314      3.71939      4.35780         0.001735      0.000254     -0.001340
      7.08305      3.15741      4.40506         0.000347     -0.001453     -0.001942
      1.61472      0.95526      8.10212        -0.002346     -0.000182     -0.000899
      5.28392      6.42390      8.11875        -0.001672      0.000741      0.002198
      8.00457      0.45317      8.15087        -0.000965      0.000559     -0.001596
      8.85952      4.27702      2.09279        -0.000122     -0.000748     -0.000734
      9.89021      1.58282      2.05142        -0.002554     -0.000841     -0.000077
      7.07029      2.04495      2.15008         0.002103      0.000433     -0.001948
      6.23811      1.56815     10.43834        -0.001472      0.000977     -0.000001
      5.16327      4.29267     10.34262        -0.000419      0.000395      0.001954
      3.42577      2.00356     10.39146        -0.001353     -0.000936     -0.001275
      4.26706      3.73729      4.38064         0.000877      0.000887     -0.000028
      5.21961      6.43952      4.15684         0.000640     -0.000796     -0.000664
     11.72012      5.95153      4.26195         0.001717     -0.000643     -0.001089
      6.19774      3.68329      8.08315        -0.001410      0.000200      0.001313
      5.25906      0.96402      8.15535        -0.000211     -0.000125      0.001371
      3.42027      3.13257      8.12167        -0.001232      0.000542      0.000381
      4.31644      6.96075      1.85685        -0.000718      0.001829     -0.001021
      5.30044      4.22753      2.10400         0.002598     -0.000274     -0.000564
     11.68682      4.62313      2.09257         0.001171      0.000472     -0.000274
     10.84917      4.27470     10.36563        -0.002114      0.000076      0.002009
      9.76196      6.95023     10.45971        -0.000641     -0.000933      0.000710
      8.03029      4.63230     10.25720        -0.000890     -0.000640      0.000578
      8.86941      6.42570      4.26982         0.001239     -0.000641      0.000081
      5.16677      0.98696      4.40001         0.001945     -0.000106     -0.001174
      2.46196      0.39712      4.19554        -0.000180     -0.000777      0.000380
     10.82167      6.45294      8.19096        -0.000042     -0.000306     -0.001354
      9.95521      3.71300      8.07101        -0.000244      0.000146      0.001062
      8.03225      5.90582      8.08993        -0.001296     -0.000030      0.001037
      4.34048      1.54721      2.06652         0.001332      0.000929      0.000508
     10.03284      6.98629      2.05214         0.000875     -0.001563      0.000727
      7.18886      7.49400      1.82793         0.000794     -0.000724     -0.000411
      2.32220      2.47520      5.73287        -0.000967      0.000543      0.001032
      8.18727      2.57854      6.74124         0.000552      0.001312     -0.001666
     12.72858      5.27075      6.73212         0.002322      0.001812     -0.001576
      2.46381      2.36857      0.47893        -0.001789      0.002697     -0.000747
      6.87388      5.31999      5.70218        -0.000831     -0.000654      0.001227
      8.22561      7.98160      6.62755         0.001718      0.000810     -0.000547
      6.43733      0.61872      0.22497         0.002777      0.000711      0.002163
     11.59719      8.03686      5.71080        -0.001008     -0.000458      0.000666
      5.52150      2.61287      3.28979         0.004446      0.002611      0.003909
      9.57671     -0.04879      9.24991        -0.002785     -0.003961     -0.000169
      8.62703      2.63201      3.21018         0.004428      0.002563      0.004531
      6.46591     -0.06299      9.34207        -0.003887     -0.005829      0.000307
     10.14864      5.32776      3.18278         0.004335      0.002616      0.003049
      4.96285      2.60292      9.26942        -0.003538     -0.003472     -0.003423
      3.98721      5.28146      3.11677         0.002691      0.003508      0.005912
     11.11812      2.59681      9.28764        -0.004850     -0.002476     -0.002434
      5.52879      8.06661      3.06214         0.000123      0.002163     -0.001592
      9.57361      5.29511      9.21562        -0.004370     -0.002422     -0.003399
      8.70220      8.03497      3.08064         0.004841      0.003874      0.003894
      6.48589      5.28747      9.22617        -0.004523     -0.004383     -0.007862
      5.81072      6.83275     12.38706         0.000534     -0.009785     -0.004219
      8.77608      7.11442     12.31304        -0.001122      0.001667      0.002111
      7.08661      4.30236      0.26192         0.004176      0.005208      0.002409
     12.51573      5.35107     11.84736         0.000367      0.000608     -0.004648
 -----------------------------------------------------------------------------------
    total drift:                               -0.007441      0.003409     -0.001821
```

The levels, in eV, are:

```
on the mesh  k = 0.5000 0.5000 0.5000  highest filled 3.1556  lowest empty 5.8263
on the mesh  k = 0.0000 0.0000 0.0000  highest filled 3.0466  lowest empty 5.2842
```

The gap is 5.2842 − 3.1556 = 2.1286 eV.

Step 4:

```
point 1
DAV:  18    -0.876113992970E+03    0.53088E-06   -0.16768E-05  5560   0.430E-02
   1 F= -.87611399E+03 E0= -.87611399E+03  d E =-.195122E-48
  in kB      -1.44889    -1.51226    -1.49757     0.00070    -0.10327    22.26666
  largest force 44.8 meV/Å
point 2
DAV:  14    -0.876119049859E+03   -0.17271E-05   -0.16700E-05  5360   0.307E-02
   1 F= -.87611905E+03 E0= -.87611905E+03  d E =-.589604E-22
  in kB      -2.27120    -2.14638    -2.10524    -0.05933    -0.17233    22.60046
  largest force 20.8 meV/Å
point 3
DAV:  13    -0.876120602255E+03    0.50968E-07   -0.12571E-05  5152   0.452E-02
   1 F= -.87612060E+03 E0= -.87612060E+03  d E =-.337344E-39
  in kB      -2.07905    -2.00487    -2.03049    -0.05494    -0.07491    22.78133
  largest force 16.6 meV/Å
point 4
DAV:  11    -0.876121032489E+03   -0.12004E-05   -0.16610E-05  5336   0.420E-02
   1 F= -.87612103E+03 E0= -.87612103E+03  d E =-.882764E-32
  in kB      -1.95541    -1.95773    -1.93627    -0.04687     0.00583    22.84902
  largest force 11.9 meV/Å
point 5
DAV:   9    -0.876120990088E+03    0.13045E-05   -0.75591E-06  4432   0.409E-02
   1 F= -.87612099E+03 E0= -.87612099E+03  d E =-.204560E-27
  in kB      -1.96943    -1.96939    -1.92469    -0.04719    -0.01695    22.80204
  largest force 20.4 meV/Å
point 6
DAV:   9    -0.876121104120E+03    0.28413E-05   -0.15110E-05  5192   0.496E-02
   1 F= -.87612110E+03 E0= -.87612110E+03  d E =-.329609E-23
  in kB      -1.98367    -1.98457    -1.95188    -0.04428    -0.02100    22.82365
  largest force 18.8 meV/Å
point 7
DAV:   8    -0.876120894815E+03    0.10219E-05   -0.39828E-06  4120   0.310E-02
   1 F= -.87612089E+03 E0= -.87612089E+03  d E =-.290521E-21
  in kB      -1.96505    -1.97911    -1.95601    -0.03260    -0.02700    22.77497
  largest force 25.9 meV/Å
point 8
DAV:   8    -0.876121073815E+03    0.13323E-05   -0.39297E-06  4280   0.288E-02
   1 F= -.87612107E+03 E0= -.87612107E+03  d E =-.892185E-20
  in kB      -1.95377    -1.96159    -1.93520    -0.05232     0.00442    22.83164
  largest force 6.6 meV/Å
```

The last point's cell, positions and forces are:

```
  volume of cell :      938.31
      direct lattice vectors                 reciprocal lattice vectors
     9.228036585  0.040309827  0.000344632     0.108635062 -0.061710722 -0.002258560
     4.639699419  8.168065194 -0.010256218    -0.000536169  0.122734029  0.001158730
     0.193005747 -0.116976371 12.479585051    -0.000003441  0.000102572  0.080131884

 POSITION                                       TOTAL-FORCE (eV/Angst)
 -----------------------------------------------------------------------------------
      5.83694      6.99555     10.42398         0.000575     -0.000956     -0.000266
      9.42070      1.59526     10.37894         0.000784     -0.000726      0.000589
     12.26192      7.48656     10.40379        -0.000084     -0.000137      0.000209
      8.63450      1.03709      4.30834         0.000104      0.000091     -0.000377
      9.58080      3.78478      4.35317        -0.000891      0.000510     -0.000107
      6.80356      3.21259      4.40426         0.000077      0.001218      0.000292
      1.21099      0.98479      8.09253         0.000521     -0.000361      0.000127
      4.89424      6.47156      8.13927        -0.000063      0.000051     -0.000788
      7.59218      0.49323      8.17126        -0.000134     -0.000740     -0.000321
      8.57199      4.34771      2.09642        -0.000221      0.000372      0.000584
      9.59555      1.64477      2.04306        -0.000117      0.000396     -0.001079
      6.79263      2.11154      2.14344         0.000895      0.000589     -0.000353
      5.84746      1.60322     10.45411         0.000718      0.000107     -0.000444
      4.77768      4.32542     10.34658         0.000427     -0.000513      0.000036
      3.03667      2.03671     10.39802        -0.001022     -0.000645      0.000234
      3.99361      3.80122      4.38003         0.000010     -0.000430      0.000513
      4.94587      6.50707      4.17183        -0.000862      0.000197      0.000297
     11.44486      6.02831      4.25845         0.000358      0.000836      0.000542
      5.81805      3.71900      8.09638         0.000657     -0.000178     -0.000433
      4.85692      0.99148      8.17570        -0.000018      0.000137     -0.000806
      3.03774      3.16599      8.12901        -0.000098     -0.001129     -0.000072
      4.12985      7.02548      1.82557        -0.000077      0.000638     -0.000483
      5.04129      4.29970      2.11113        -0.000119      0.000158     -0.000019
     11.41368      4.70761      2.08393        -0.000240      0.000741      0.000069
     10.45135      4.29209     10.39784         0.000643     -0.000257      0.000417
      9.35269      6.99487     10.53097         0.000523     -0.000803     -0.000147
      7.63231      4.67796     10.29645        -0.000223     -0.000937     -0.000421
      8.60612      6.49498      4.28234        -0.000170     -0.000185      0.000527
      4.89690      1.04567      4.39569        -0.001024      0.000321      0.000561
      2.19035      0.44566      4.19638         0.000291      0.000820      0.000138
     10.43787      6.49745      8.25321         0.000397     -0.000146     -0.000152
      9.55603      3.77653      8.10002        -0.000579      0.000549     -0.000579
      7.64963      5.96039      8.12959        -0.000461     -0.000549     -0.001076
      4.05429      1.62133      2.06807        -0.000326      0.000565      0.001178
      9.78106      7.07032      2.07441        -0.000679     -0.000187      0.000094
      6.96746      7.58214      1.84695        -0.000353      0.000315     -0.000331
      2.04452      2.51077      5.71751         0.000508      0.000027      0.000386
      7.82868      2.60795      6.76042        -0.001580     -0.000341      0.000580
     12.34330      5.32136      6.75261        -0.001737     -0.000250      0.000487
      2.12566      2.32783      0.41554         0.001121      0.001744      0.000653
      6.58493      5.36293      5.70350         0.000645     -0.000123      0.000060
      7.87949      8.01924      6.65764        -0.001170      0.000390      0.000029
      6.47716      0.45640      0.31316        -0.002400      0.000220     -0.000975
     11.32518      8.09432      5.72431         0.001943     -0.000188     -0.000409
      5.24055      2.67485      3.28159         0.004820     -0.003395     -0.001173
      9.16724     -0.01120      9.25441        -0.004335      0.002993     -0.000624
      8.34788      2.69768      3.21352         0.004575     -0.002765     -0.000392
      6.05646     -0.03725      9.36852        -0.003739      0.003015     -0.000486
      9.87244      5.39572      3.17965         0.004711     -0.003663     -0.000498
      4.57775      2.63293      9.28233        -0.004514      0.003463      0.000275
      3.72585      5.34900      3.11760         0.002608     -0.002922      0.000858
     10.71997      2.63436      9.27946        -0.005264      0.004010     -0.000513
      5.28212      8.13313      3.08461         0.002326     -0.001662      0.001158
      9.18173      5.34607      9.27451        -0.004876      0.004418      0.000564
      8.44680      8.11893      3.10683         0.003887     -0.004354      0.000092
      6.09792      5.32833      9.23477        -0.004311      0.003368      0.000542
      5.24514      6.89034     12.40837         0.003204     -0.001517      0.000706
      8.12875      7.18097     12.31359        -0.001420     -0.001931      0.001552
      6.81105      4.27736      0.24403         0.005299     -0.000538     -0.000615
     12.13198      5.31902     11.83128         0.000478      0.000271     -0.000410
 -----------------------------------------------------------------------------------
    total drift:                               -0.003684      0.004347      0.004571
```

The levels, in eV, are:

```
on the mesh  k = 0.5000 0.5000 0.5000  highest filled 3.2416  lowest empty 5.6254
on the mesh  k = 0.0000 0.0000 0.0000  highest filled 3.1436  lowest empty 5.1834
```

The gap is 5.1834 − 3.2416 = 1.9418 eV.

Step 5:

```
point 1
DAV:  22    -0.874749346686E+03    0.25833E-05   -0.32092E-06  3992   0.531E-02
   1 F= -.87474935E+03 E0= -.87474935E+03  d E =-.436219E-41
  in kB       0.29272     0.75884     3.88742    -0.08468     0.38327    64.96424
  largest force 861.9 meV/Å
point 2
DAV:  17    -0.875358682008E+03   -0.69250E-06   -0.13798E-05  4968   0.309E-02
   1 F= -.87535868E+03 E0= -.87535868E+03  d E =-.549631E-39
  in kB       1.53083     0.70878     3.39090     0.05668     0.65836    29.68711
  largest force 195.9 meV/Å
point 3
DAV:  24    -0.875391270166E+03   -0.14907E-05   -0.22769E-05  6400   0.457E-02
   1 F= -.87539127E+03 E0= -.87539127E+03  d E =-.528852E-20
  in kB      -0.58092    -1.84164    -1.03474     0.12103     0.34462    23.36387
  largest force 103.7 meV/Å
point 4
DAV:  17    -0.875397336715E+03   -0.63056E-06   -0.59658E-06  4376   0.320E-02
   1 F= -.87539734E+03 E0= -.87539734E+03  d E =-.281957E-19
  in kB      -2.67642    -2.35594    -2.80172     0.09034     0.03081    21.67726
  largest force 91.8 meV/Å
point 5
DAV:  14    -0.875411297302E+03   -0.12354E-05   -0.23081E-05  5680   0.461E-02
   1 F= -.87541130E+03 E0= -.87541130E+03  d E =-.238239E-25
  in kB      -3.09372    -2.44424    -3.06756    -0.11286    -0.00420    20.24105
  largest force 88.5 meV/Å
point 6
DAV:  17    -0.875482392789E+03   -0.12514E-05   -0.10961E-05  5024   0.302E-02
   1 F= -.87548239E+03 E0= -.87548239E+03  d E =-.439752E-18
  in kB      -2.26706    -2.21113    -2.84926    -0.63286    -0.18700    17.08273
  largest force 442.1 meV/Å
point 7
DAV:  17    -0.875654820722E+03   -0.16699E-05   -0.15232E-05  5296   0.416E-02
   1 F= -.87565482E+03 E0= -.87565482E+03  d E =-.995097E-35
  in kB      -1.50464    -2.18480    -2.36871    -0.82151    -0.96068    15.16037
  largest force 474.8 meV/Å
point 8
DAV:  16    -0.875895151480E+03   -0.18481E-06   -0.13105E-05  4912   0.371E-02
   1 F= -.87589515E+03 E0= -.87589515E+03  d E =-.157093E-53
  in kB       0.48906    -1.65846    -0.82610    -0.64445    -1.06957    13.74602
  largest force 840.5 meV/Å
point 9
DAV:  14    -0.876153656654E+03   -0.17389E-05   -0.26868E-05  6056   0.418E-02
   1 F= -.87615366E+03 E0= -.87615366E+03  d E =-.504137E-49
  in kB       0.78283    -1.44932    -1.02473    -0.18815    -1.05977    12.28773
  largest force 1091.3 meV/Å
point 10
DAV:  14    -0.876434991518E+03   -0.20675E-05   -0.21566E-05  5616   0.372E-02
   1 F= -.87643499E+03 E0= -.87643499E+03  d E =-.138397E-33
  in kB       0.66574    -1.51439    -1.78166     0.37423    -1.03068    10.80660
  largest force 1065.5 meV/Å
point 11
DAV:  16    -0.876719443146E+03    0.67028E-06   -0.19688E-05  5792   0.376E-02
   1 F= -.87671944E+03 E0= -.87671944E+03  d E =-.107177E-23
  in kB      -0.77972    -1.96276    -2.24401     0.87709    -1.18733     9.51831
  largest force 895.6 meV/Å
point 12
DAV:  15    -0.876893106733E+03   -0.43647E-06   -0.19287E-05  5520   0.369E-02
   1 F= -.87689311E+03 E0= -.87689311E+03  d E =-.958028E-24
  in kB      -0.00707    -1.48050    -2.22801     1.78750    -0.58167     9.62355
  largest force 1212.8 meV/Å
point 13
DAV:  17    -0.877108243137E+03    0.36560E-06   -0.49212E-06  4312   0.273E-02
   1 F= -.87710824E+03 E0= -.87710824E+03  d E =-.157533E-31
  in kB      -3.95650    -4.29364    -4.21367     0.86270    -0.98404    10.16207
  largest force 606.0 meV/Å
point 14
DAV:  15    -0.877287496264E+03   -0.13737E-05   -0.20021E-05  5824   0.406E-02
   1 F= -.87728750E+03 E0= -.87728750E+03  d E =-.339261E-40
  in kB      -4.36365    -3.02316    -4.00434     0.78011    -1.21517    10.62709
  largest force 697.9 meV/Å
point 15
DAV:  12    -0.877287494819E+03   -0.17192E-05   -0.21317E-05  5672   0.403E-02
   1 F= -.87728749E+03 E0= -.87728749E+03  d E =-.870511E-22
  in kB      -4.49036    -3.15723    -4.13027     0.78052    -1.22197    10.62481
  largest force 698.1 meV/Å
point 16
DAV:  14    -0.877459619315E+03   -0.19073E-05   -0.15114E-05  5256   0.345E-02
   1 F= -.87745962E+03 E0= -.87745962E+03  d E =-.876625E-18
  in kB      -2.13633    -2.52940    -2.81374     0.45069    -1.09619    11.66169
  largest force 410.6 meV/Å
point 17
DAV:  14    -0.877569755732E+03   -0.27945E-05   -0.13324E-05  5120   0.422E-02
   1 F= -.87756976E+03 E0= -.87756976E+03  d E =-.822919E-12
  in kB      -1.83984    -2.46075    -2.75963     0.25751    -1.13667    11.80137
  largest force 327.7 meV/Å
point 18
DAV:  15    -0.877649877322E+03   -0.11648E-05   -0.68242E-06  4720   0.321E-02
   1 F= -.87764988E+03 E0= -.87764988E+03  d E =-.137434-117
  in kB      -1.77634    -2.39055    -2.59721     0.14825    -0.98643    11.87215
  largest force 245.5 meV/Å
point 19
DAV:  15    -0.877718603172E+03   -0.42454E-06   -0.10801E-05  5168   0.387E-02
   1 F= -.87771860E+03 E0= -.87771860E+03  d E =-.757773-111
  in kB      -1.71588    -2.25881    -2.34776     0.05573    -0.68494    12.06438
  largest force 132.3 meV/Å
```

The last point's cell, positions and forces are:

```
  volume of cell :      934.96
      direct lattice vectors                 reciprocal lattice vectors
     9.251135282  0.013776855  0.000740493     0.108186410 -0.061696877  0.003877164
     4.628514913  8.118337105  0.034467073    -0.000183627  0.123280681  0.000458299
    -0.473326755 -0.047022436 12.459206254    -0.000005922 -0.000337376  0.080260437

 POSITION                                       TOTAL-FORCE (eV/Angst)
 -----------------------------------------------------------------------------------
      5.61080      6.96614     10.44093         0.025816      0.013598     -0.003975
      9.17010      1.56568     10.40121         0.013603      0.008423      0.000314
     12.01889      7.42257     10.40835         0.022534      0.002937     -0.011864
      8.14423      1.07446      4.40491        -0.021136     -0.011918     -0.004142
      9.05900      3.78547      4.39744        -0.025788     -0.009920      0.007026
      6.28698      3.21390      4.39705        -0.025418     -0.009785      0.000574
      0.95393      0.99323      8.11702         0.015182      0.005859      0.001772
      4.65897      6.44163      8.17914         0.022192     -0.000568     -0.012579
      7.38441      0.46806      8.12267         0.018113     -0.001184     -0.012750
      8.10689      4.32488      2.11704        -0.016744     -0.014435     -0.000648
      9.10689      1.62984      2.10369        -0.004276     -0.000344      0.021783
      6.30143      2.09810      2.12752        -0.007151     -0.020864     -0.026672
      5.61362      1.58393     10.38419         0.024696      0.010715     -0.005047
      4.48485      4.31464     10.31594         0.017581      0.011932     -0.007200
      2.77088      2.02987     10.41505         0.019113      0.008799     -0.001707
      3.47320      3.76907      4.35487        -0.019170     -0.008549     -0.001105
      4.44660      6.45250      4.35129        -0.020447     -0.010812      0.002594
     10.92975      5.97348      4.31685        -0.025218     -0.011700      0.010733
      5.55512      3.69777      8.10072         0.017530     -0.001202     -0.000657
      4.60912      0.98266      8.11738         0.011923     -0.001749      0.000461
      2.76129      3.14848      8.11414         0.016221      0.001518     -0.001977
     12.68277      7.07943      2.09780        -0.016387     -0.004798     -0.002926
      4.56844      4.35371      2.12169        -0.029039     -0.012704     -0.007006
     10.93538      4.72871      2.08815        -0.026572     -0.010413      0.006525
     10.23025      4.27662     10.40994         0.018255      0.006325      0.010222
      9.12406      6.97170     10.42491         0.040456      0.008607     -0.001128
      7.38751      4.66555     10.35511         0.018119      0.011573      0.006899
      8.15013      6.50789      4.23538        -0.026328     -0.009449      0.001612
      4.43293      1.03378      4.31052        -0.023618     -0.006549      0.003140
      1.68374      0.47273      4.23498        -0.020242     -0.008519     -0.000421
     10.18805      6.42836      8.20697         0.012029      0.003644      0.003790
      9.27847      3.69486      8.12306         0.014606      0.002033      0.004703
      7.40404      5.88962      8.12507         0.018163      0.000980      0.004712
      3.46138      1.67576      2.04794        -0.027166     -0.018968     -0.003396
      9.17182      7.03517      1.99453        -0.009899     -0.003374      0.005336
      6.28341      7.49207      2.00980        -0.016858     -0.020759     -0.012727
      1.56046      2.57412      5.74776        -0.011167      0.002373      0.001007
      7.49591      2.60657      6.73627         0.014383      0.002608     -0.005496
      2.90078      5.30028      6.72724         0.001863      0.004704      0.002016
      1.62996      2.54816      0.35849        -0.003401      0.025557      0.006215
      6.25846      5.35932      5.71505        -0.022157     -0.008156      0.008056
      7.50418      8.02607      6.70132         0.004169     -0.005254     -0.003078
      7.34434      0.75620      0.16362         0.098166      0.081301     -0.035286
     10.80819      8.04700      5.78423        -0.019631      0.002951      0.003220
      4.73754      2.69337      3.23238        -0.016817     -0.015372     -0.005502
      4.31992      8.06694      9.28418         0.019389     -0.002362     -0.015650
      7.84074      2.68877      3.25050        -0.027326     -0.023548     -0.010084
     10.46618      8.06666      9.31513         0.017584      0.003016      0.004991
      9.40721      5.35611      3.19936        -0.026538     -0.014349      0.014079
      4.30129      2.60676      9.26318         0.017713      0.005450     -0.002381
      3.22442      5.38128      3.16825        -0.020482     -0.008754      0.006943
      1.23808      2.59558      9.29955         0.019977      0.009671      0.000420
      4.69615      8.08464      3.24098        -0.028829     -0.007157     -0.003577
      8.93609      5.28245      9.26539         0.019097      0.009321      0.011331
      3.24279      0.01392      3.07838        -0.025571     -0.017201      0.004005
      5.86325      5.28948      9.25737         0.017579      0.006520      0.004095
      5.75760      7.16751     12.45597         0.006438      0.013034     -0.006946
      8.83948      6.97623     12.42943         0.012372     -0.003991      0.021689
      6.47516      4.18646      0.21403        -0.026028      0.013751      0.019526
      2.74330      5.38224     11.94272        -0.005452      0.027505      0.006136
 -----------------------------------------------------------------------------------
    total drift:                                0.028433      0.007707     -0.002780
```

The levels, in eV, are:

```
on the mesh  k = 0.5000 0.0000 0.5000  highest filled 3.0119  lowest empty 6.1797
on the mesh  k = 0.0000 0.0000 0.0000  highest filled 2.9259  lowest empty 5.4036
```

The gap is 5.4036 − 3.0119 = 2.3917 eV.

The table follows the longest of each kind of bond that the unstrained crystal has, which are the contacts within 1.2 times an atom's nearest distance and under 1 Å longer than the sum of the covalent radii, or else under 1.1 times that sum, counting only a cation's distances to anions. Together, the steps are:

| strain (%) | stress (GPa) | energy (meV/atom) | volume (Å³/atom) | space group | gap on the mesh (eV) | longest Au–O (Å) | longest K–O (Å) | longest Sb–O (Å) | longest Tl–O (Å) |
| --- | --- | --- | --- | --- | --- | --- | --- | --- | --- |
| 0.00 | 0.000 | 0.00 | 15.513 | P1 | 2.391 | 2.038 | 3.056 | 2.080 | 3.006 |
| 5.32 | 1.090 | 2.90 | 15.549 | P1 | 2.356 | 2.054 | 3.207 | 2.083 | 3.041 |
| 10.64 | 1.815 | 10.65 | 15.614 | P1 | 2.286 | 2.084 | 3.467 | 2.108 | 3.305 |
| 16.00 | 2.059 | 20.88 | 15.648 | P1 | 2.129 | 2.145 | 3.912 | 2.146 | 3.761 |
| 21.34 | 2.283 | 32.24 | 15.638 | P1 | 1.942 | 2.252 | 4.334 | 2.162 | 4.161 |
| 26.77 | 1.206 | 5.62 | 15.583 | P1 | 2.392 | 3.682 | 5.160 | 2.094 | 4.798 |

At step 5 the atoms were still moving when the relaxation stopped, with a force of 132 meV/Å, so that row is no relaxed state. In the relaxed steps the other five stresses stay within 0.004 GPa of the unstrained cell's. The first step's rise in stress over its strain is 20.5 GPa, where the elastic tensor, calculated separately, gives 21.6 for a very small one. The work of a step is the mean of stress times volume at its two ends, times its logarithmic strain, summed over the components. Up to step 4 that comes to 31.7 meV per atom, against a rise in energy of 32.2.

The stress was at its highest in the last relaxed step, and the next step did not settle, so that stress, 2.28 GPa at a strain of 21.3%, is only a lower bound on this path's strength.

### All the loads

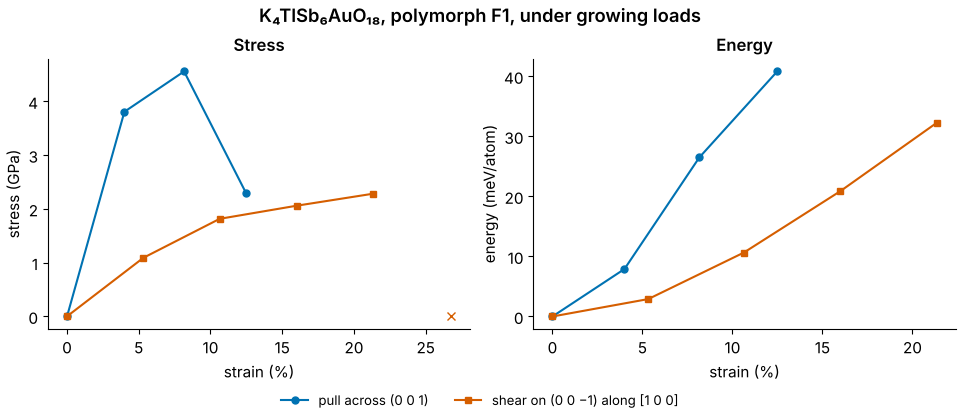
The stress (left) and the energy (right) of polymorph F1 along each load, with the other strains and the atoms relaxed at every step. A curve's peak, which lies near its highest point, is its ideal strength. A curve that ends without a peak gives only a lower bound on its strength. A cross at zero stress marks the strain of a further step, which isn't drawn since its atoms didn't settle.

In the shear on (0 0 −1) along [1 0 0], the atoms were still moving when the last step stopped, with a force of 132 meV/Å. By then one Au–O contact had come from 3.49 Å at rest to a bond's 2.03, so the structure may have been changing into another. These strengths are for a perfect crystal at 0 K, with its symmetry kept, and along these loads alone. The weakest direction may be another, and vibrations and flaws would lower them all. Their ranges come from the steps' size alone, and leave out the k-mesh and the functional's error.
